# Simulated properties of Sc5Sb2H21, polymorph S4

The nominal charges in Sc5Sb2H21 are Sc +3, Sb +3 and H -1. A structure search gave the polymorphs and their orderings their names. “The learned potential” is the interatomic potential of that search. These logs supplement a report on the compound, whose other calculations supply the inputs that aren't derived here.

S4, an ordered state, as partly relaxed in r²SCAN+rVV10 with no U, in fractional coordinates:
P1; a 5.957, b 6.588, c 16.080, α 84.4, β 88.4, γ 90.0
Sc 0.974 0.627 0.189
Sc 0.477 0.376 0.195
Sc 0.393 0.298 0.521
Sc 0.869 0.334 0.369
Sc 0.894 0.542 0.544
Sc 0.974 0.127 0.190
Sc 0.476 0.876 0.195
Sc 0.393 0.798 0.521
Sc 0.869 0.834 0.369
Sc 0.894 0.042 0.545
Sb 0.847 0.413 0.036
Sb 0.433 0.586 0.360
Sb 0.847 0.915 0.036
Sb 0.433 0.087 0.360
H 0.663 0.378 0.796
H 0.225 0.038 0.563
H 0.559 0.537 0.564
H 0.445 0.254 0.661
H 0.916 0.570 0.428
H 0.860 0.709 0.815
H 0.146 0.370 0.220
H 0.797 0.865 0.242
H 0.319 0.271 0.661
H 0.556 0.908 0.061
H 0.066 0.305 0.490
H 0.727 0.305 0.489
H 0.457 0.006 0.794
H 0.843 0.733 0.858
H 0.226 0.537 0.563
H 0.953 0.599 0.309
H 0.646 0.130 0.177
H 0.797 0.365 0.242
H 0.133 0.446 0.781
H 0.646 0.630 0.177
H 0.698 0.407 0.751
H 0.049 0.037 0.783
H 0.889 0.774 0.618
H 0.559 0.037 0.565
H 0.444 0.772 0.663
H 0.916 0.070 0.428
H 0.375 0.690 0.940
H 0.307 0.138 0.146
H 0.378 0.176 0.943
H 0.318 0.757 0.663
H 0.557 0.409 0.061
H 0.066 0.805 0.490
H 0.726 0.806 0.489
H 0.243 0.491 0.789
H 0.255 0.686 0.928
H 0.889 0.275 0.618
H 0.952 0.099 0.309
H 0.146 0.870 0.220
H 0.307 0.638 0.146
H 0.577 0.974 0.791
H 0.261 0.205 0.931
H 0.012 0.102 0.745
Sc has 7 to 9 H at 1.86–2.30 Å; Sb has 0 or 1 H at 1.76–1.77 Å; H–H contacts of 0.74–0.76 Å.
By those neighbours, the Sc polyhedra share corners, edges and faces with one another and form sheets; no two Sb share an anion. All the bonds between cations and anions together form isolated groups and sheets.

A calculation below may use another cell or other axes, or relax the structure again.

## Charges and bonding of Sc5Sb2H21 in polymorph S4

It is one ordered structure, in space group P1.

Bader's analysis divides space at the surfaces across which the electron density has no gradient, so that each nucleus has a basin. The basins were found in the density of all electrons, rebuilt from the projector-augmented waves, with the weights of Yu and Trinkle in critic2. The smooth valence density was then added up in them, since a grid can't resolve the cusps at the nuclei.

The cell has 56 atoms, and these vectors in Å, which fix the axes x, y and z and all fractional coordinates: a₁ = (5.9566, 0.0020, -0.0294); a₂ = (0.0033, 6.5877, -0.0059); a₃ = (0.5306, 1.5969, 15.9912). The density is that of r²SCAN+rVV10 in VASP at 600 eV, on a 6×5×2 mesh of k-points, and is tabulated on a grid of 90×96×240 points.

```
       N       E                     dE             d eps       ncg     rms          rms(c)
DAV:   1    -0.401529255687E+03   -0.40153E+03   -0.79088E+00 19688   0.383E+01    0.270E+00
DAV:   2    -0.401123251505E+03    0.40600E+00   -0.41894E+00 19360   0.203E+01    0.206E+00
DAV:   3    -0.400946236688E+03    0.17701E+00   -0.88493E-01 20208   0.179E+01    0.748E-01
DAV:   4    -0.400954898469E+03   -0.86618E-02   -0.29835E-01 20128   0.525E+00    0.467E-01
DAV:   5    -0.400953553158E+03    0.13453E-02   -0.61295E-02 20186   0.368E+00    0.265E-01
DAV:   6    -0.400954456489E+03   -0.90333E-03   -0.13432E-02 20192   0.187E+00    0.135E-01
DAV:   7    -0.400954326559E+03    0.12993E-03   -0.52598E-03 19696   0.704E-01    0.582E-02
DAV:   8    -0.400954361693E+03   -0.35135E-04   -0.19363E-03 17184   0.498E-01    0.418E-02
DAV:   9    -0.400954360608E+03    0.10852E-05   -0.50526E-04 16288   0.200E-01    0.162E-02
DAV:  10    -0.400954360560E+03    0.48123E-07   -0.19429E-04 13248   0.142E-01    0.727E-03
DAV:  11    -0.400954370074E+03   -0.95137E-05   -0.77140E-05 11600   0.109E-01
   1 F= -.40095437E+03 E0= -.40093390E+03  d E =-.409481E-01
```

This is critic2's table, with the atoms in order of atomic number. Volumes are in bohr³, each of 0.14818 Å³. The last column has the valence electrons in each basin, and the columns cp, ncp and mult, which label the sites, aren't used. Nor are Pop and Lap, the sums of the whole density and its Laplacian, which the cusps spoil.

```
* Integrated atomic properties
# Integrable properties 1 to 4
# Id   cp   ncp   Name  Z   mult     Volume            Pop             Lap          electrons
  1    1    1      H    1   --   7.64741551E+01  9.82980155E-01 -1.29927182E-02  9.82905685E-01
  2    2    2      H    1   --   5.72068336E+01  1.62768229E+00  1.91920093E-02  1.62769948E+00
  3    3    3      H    1   --   5.85170025E+01  1.62983982E+00  1.30923381E-02  1.62986830E+00
  4    4    4      H    1   --   4.81747285E+01  1.00700465E+00  1.55586028E-02  1.00700730E+00
  5    5    5      H    1   --   4.13486649E+01  1.61996799E+00  1.57489905E-02  1.61998133E+00
  6    6    6      H    1   --   6.84293829E+01  1.02138153E+00 -3.20637137E-03  1.02137884E+00
  7    7    7      H    1   --   5.17393785E+01  1.65979062E+00 -1.88860216E-01  1.65979959E+00
  8    8    8      H    1   --   4.45627855E+01  1.64018346E+00  1.25669207E-01  1.64017364E+00
  9    9    9      H    1   --   4.77560735E+01  1.00939334E+00  7.37382835E-02  1.00938913E+00
  10   10   10     H    1   --   6.75692522E+01  1.40428086E+00 -9.85210765E-02  1.40394117E+00
  11   11   11     H    1   --   4.74422647E+01  1.62171420E+00 -5.49297018E-02  1.62172751E+00
  12   12   12     H    1   --   4.43411706E+01  1.63406749E+00  7.56502349E-02  1.63408388E+00
  13   13   13     H    1   --   7.01363955E+01  1.00563395E+00  3.42593704E-02  1.00559601E+00
  14   14   14     H    1   --   6.39337172E+01  9.99501495E-01  1.39007542E-02  9.99455534E-01
  15   15   15     H    1   --   5.76795673E+01  1.62844752E+00 -1.45735767E-03  1.62847149E+00
  16   16   16     H    1   --   4.58332703E+01  1.63911757E+00  2.58795497E-01  1.63912554E+00
  17   17   17     H    1   --   4.43550902E+01  1.63362590E+00 -1.12229201E-01  1.63364159E+00
  18   18   18     H    1   --   4.45779743E+01  1.64027397E+00  1.21604612E-01  1.64026404E+00
  19   19   19     H    1   --   6.91304636E+01  1.01149161E+00  1.67335649E-03  1.01151145E+00
  20   20   20     H    1   --   4.44058328E+01  1.63402711E+00 -1.28024896E-01  1.63404338E+00
  21   21   21     H    1   --   6.68016297E+01  1.02433234E+00  3.94603159E-03  1.02433176E+00
  22   22   22     H    1   --   7.49077132E+01  1.00053285E+00  1.02473666E-02  1.00050365E+00
  23   23   23     H    1   --   1.00326334E+02  1.63208144E+00  3.50896990E-02  1.63209860E+00
  24   24   24     H    1   --   5.90507926E+01  1.62974106E+00  1.13941462E-04  1.62976946E+00
  25   25   25     H    1   --   5.58852054E+01  1.00629682E+00 -4.70512326E-02  1.00625413E+00
  26   26   26     H    1   --   4.14234010E+01  1.61954017E+00  5.32313907E-02  1.61955177E+00
  27   27   27     H    1   --   7.51521245E+01  9.99763860E-01  1.64360276E-02  9.99752572E-01
  28   28   28     H    1   --   6.91813372E+01  1.62967750E+00  1.67863242E-02  1.62969830E+00
  29   29   29     H    1   --   7.30758249E+01  1.00992774E+00  8.28218959E-02  1.00995456E+00
  30   30   30     H    1   --   5.46576917E+01  1.00856448E+00  5.02762547E-02  1.00856799E+00
  31   31   31     H    1   --   6.78059522E+01  1.40271864E+00  2.01327508E-02  1.40238181E+00
  32   32   32     H    1   --   4.75042597E+01  1.62220006E+00 -5.62310500E-02  1.62220758E+00
  33   33   33     H    1   --   4.43876385E+01  1.63458142E+00  6.33971975E-02  1.63459827E+00
  34   34   34     H    1   --   7.16607358E+01  9.90365517E-01 -6.53146300E-03  9.90269588E-01
  35   35   35     H    1   --   7.19854737E+01  1.01410380E+00 -1.65030690E-03  1.01410085E+00
  36   36   36     H    1   --   8.51799310E+01  1.62844826E+00  6.89814419E-02  1.62846172E+00
  37   37   37     H    1   --   4.57906766E+01  1.63996950E+00  3.29462965E-01  1.63997899E+00
  38   38   38     H    1   --   5.17327214E+01  1.65987673E+00 -1.83456910E-01  1.65988601E+00
  39   39   39     H    1   --   6.95070372E+01  1.62973994E+00  1.69674903E-02  1.62976080E+00
  40   40   40     H    1   --   7.24339117E+01  9.96572210E-01  1.85426286E-02  9.96536636E-01
  41   41   41     H    1   --   7.25469890E+01  1.00674046E+00 -2.13272300E-05  1.00672491E+00
  42   42   42     H    1   --   6.35380487E+01  1.00949420E+00 -1.82355226E-02  1.00946209E+00
  43   43   43     Sc   21  --   7.03265651E+01  1.85667963E+01  6.35566102E-02  9.31788281E+00
  44   44   44     Sc   21  --   7.13799775E+01  2.07406123E+01  9.11371161E-01  9.27666391E+00
  45   45   45     Sc   21  --   7.11644417E+01  1.86119249E+01 -8.72121172E-02  9.28361588E+00
  46   46   46     Sc   21  --   7.12349060E+01  1.91483764E+01 -1.12920849E-01  9.29069792E+00
  47   47   47     Sc   21  --   7.08580776E+01  1.86607394E+01  2.71614356E-02  9.22718534E+00
  48   48   48     Sc   21  --   7.02689923E+01  1.85559881E+01 -1.60002271E-02  9.31883847E+00
  49   49   49     Sc   21  --   7.13441633E+01  2.11103404E+01  1.01856713E+00  9.27706401E+00
  50   50   50     Sc   21  --   7.14410750E+01  1.86031465E+01 -8.52460319E-02  9.28171103E+00
  51   51   51     Sc   21  --   7.12656030E+01  1.91493485E+01 -8.10425025E-02  9.29073343E+00
  52   52   52     Sc   21  --   7.10044602E+01  1.89039198E+01 -3.69987424E-02  9.22426402E+00
  53   53   53     Sb   51  --   2.74225049E+02  4.91468782E+01 -1.68563124E-01  1.51249314E+01
  54   54   54     Sb   51  --   2.24422683E+02  5.03532145E+01 -7.81714640E-01  1.60571950E+01
  55   55   55     Sb   51  --   2.74136683E+02  4.95672925E+01 -4.95562574E-01  1.51275180E+01
  56   56   56     Sb   51  --   2.24468293E+02  5.02889152E+01 -7.97312843E-01  1.60567804E+01
------------------------------------------------------------------------------------------------
  Sum                            4.23569040E+03  4.48253168E+02 -1.03035358E-11  2.11999999E+02
```

critic2 took 7.3 s, reading the grids included, with 16 threads (AMD EPYC).

The basins hold 212.000 of the cell's 212 valence electrons, and fill 627.66 of its 627.66 Å³. An atom's charge is the valence count that the calculation gives it, less the electrons N in its basin. Its radius is that of a sphere of the basin's volume.

| Site | Atoms | Fractional position | Valence | N | Charge (e) | Volume (Å³) | Radius (Å) |
| --- | --- | --- | --- | --- | --- | --- | --- |
| Sc1 | 1 | 0.974 0.627 0.189 | 11 | 9.318 | +1.682 | 10.42 | 1.36 |
| Sc2 | 1 | 0.477 0.376 0.195 | 11 | 9.277 | +1.723 | 10.58 | 1.36 |
| Sc3 | 1 | 0.393 0.298 0.521 | 11 | 9.284 | +1.716 | 10.55 | 1.36 |
| Sc4 | 1 | 0.869 0.334 0.369 | 11 | 9.291 | +1.709 | 10.56 | 1.36 |
| Sc5 | 1 | 0.894 0.542 0.544 | 11 | 9.227 | +1.773 | 10.50 | 1.36 |
| Sc6 | 1 | 0.974 0.127 0.190 | 11 | 9.319 | +1.681 | 10.41 | 1.35 |
| Sc7 | 1 | 0.476 0.876 0.195 | 11 | 9.277 | +1.723 | 10.57 | 1.36 |
| Sc8 | 1 | 0.393 0.798 0.521 | 11 | 9.282 | +1.718 | 10.59 | 1.36 |
| Sc9 | 1 | 0.869 0.834 0.369 | 11 | 9.291 | +1.709 | 10.56 | 1.36 |
| Sc10 | 1 | 0.894 0.042 0.545 | 11 | 9.224 | +1.776 | 10.52 | 1.36 |
| Sb1 | 1 | 0.847 0.413 0.036 | 15 | 15.125 | -0.125 | 40.64 | 2.13 |
| Sb2 | 1 | 0.433 0.586 0.360 | 15 | 16.057 | -1.057 | 33.26 | 1.99 |
| Sb3 | 1 | 0.847 0.915 0.036 | 15 | 15.127 | -0.127 | 40.62 | 2.13 |
| Sb4 | 1 | 0.433 0.087 0.360 | 15 | 16.057 | -1.057 | 33.26 | 2.00 |
| H1 | 1 | 0.663 0.378 0.796 | 1 | 0.983 | +0.017 | 11.33 | 1.39 |
| H2 | 1 | 0.225 0.038 0.563 | 1 | 1.628 | -0.628 | 8.48 | 1.26 |
| H3 | 1 | 0.559 0.537 0.564 | 1 | 1.630 | -0.630 | 8.67 | 1.27 |
| H4 | 1 | 0.445 0.254 0.661 | 1 | 1.007 | -0.007 | 7.14 | 1.19 |
| H5 | 1 | 0.916 0.570 0.428 | 1 | 1.620 | -0.620 | 6.13 | 1.14 |
| H6 | 1 | 0.860 0.709 0.815 | 1 | 1.021 | -0.021 | 10.14 | 1.34 |
| H7 | 1 | 0.146 0.370 0.220 | 1 | 1.660 | -0.660 | 7.67 | 1.22 |
| H8 | 1 | 0.797 0.865 0.242 | 1 | 1.640 | -0.640 | 6.60 | 1.16 |
| H9 | 1 | 0.319 0.271 0.661 | 1 | 1.009 | -0.009 | 7.08 | 1.19 |
| H10 | 1 | 0.556 0.908 0.061 | 1 | 1.404 | -0.404 | 10.01 | 1.34 |
| H11 | 1 | 0.066 0.305 0.490 | 1 | 1.622 | -0.622 | 7.03 | 1.19 |
| H12 | 1 | 0.727 0.305 0.489 | 1 | 1.634 | -0.634 | 6.57 | 1.16 |
| H13 | 1 | 0.457 0.006 0.794 | 1 | 1.006 | -0.006 | 10.39 | 1.35 |
| H14 | 1 | 0.843 0.733 0.858 | 1 | 1.000 | 0.000 | 9.47 | 1.31 |
| H15 | 1 | 0.226 0.537 0.563 | 1 | 1.629 | -0.629 | 8.55 | 1.27 |
| H16 | 1 | 0.953 0.599 0.309 | 1 | 1.639 | -0.639 | 6.79 | 1.17 |
| H17 | 1 | 0.646 0.130 0.177 | 1 | 1.634 | -0.634 | 6.57 | 1.16 |
| H18 | 1 | 0.797 0.365 0.242 | 1 | 1.640 | -0.640 | 6.61 | 1.16 |
| H19 | 1 | 0.133 0.446 0.781 | 1 | 1.012 | -0.012 | 10.24 | 1.35 |
| H20 | 1 | 0.646 0.630 0.177 | 1 | 1.634 | -0.634 | 6.58 | 1.16 |
| H21 | 1 | 0.698 0.407 0.751 | 1 | 1.024 | -0.024 | 9.90 | 1.33 |
| H22 | 1 | 0.049 0.037 0.783 | 1 | 1.000 | 0.000 | 11.10 | 1.38 |
| H23 | 1 | 0.889 0.774 0.618 | 1 | 1.632 | -0.632 | 14.87 | 1.53 |
| H24 | 1 | 0.559 0.037 0.565 | 1 | 1.630 | -0.630 | 8.75 | 1.28 |
| H25 | 1 | 0.444 0.772 0.663 | 1 | 1.006 | -0.006 | 8.28 | 1.26 |
| H26 | 1 | 0.916 0.070 0.428 | 1 | 1.620 | -0.620 | 6.14 | 1.14 |
| H27 | 1 | 0.375 0.690 0.940 | 1 | 1.000 | 0.000 | 11.14 | 1.39 |
| H28 | 1 | 0.307 0.138 0.146 | 1 | 1.630 | -0.630 | 10.25 | 1.35 |
| H29 | 1 | 0.378 0.176 0.943 | 1 | 1.010 | -0.010 | 10.83 | 1.37 |
| H30 | 1 | 0.318 0.757 0.663 | 1 | 1.009 | -0.009 | 8.10 | 1.25 |
| H31 | 1 | 0.557 0.409 0.061 | 1 | 1.402 | -0.402 | 10.05 | 1.34 |
| H32 | 1 | 0.066 0.805 0.490 | 1 | 1.622 | -0.622 | 7.04 | 1.19 |
| H33 | 1 | 0.727 0.806 0.489 | 1 | 1.635 | -0.635 | 6.58 | 1.16 |
| H34 | 1 | 0.243 0.491 0.789 | 1 | 0.990 | +0.010 | 10.62 | 1.36 |
| H35 | 1 | 0.255 0.685 0.928 | 1 | 1.014 | -0.014 | 10.67 | 1.37 |
| H36 | 1 | 0.889 0.275 0.618 | 1 | 1.629 | -0.629 | 12.62 | 1.44 |
| H37 | 1 | 0.952 0.099 0.309 | 1 | 1.640 | -0.640 | 6.79 | 1.17 |
| H38 | 1 | 0.146 0.870 0.220 | 1 | 1.660 | -0.660 | 7.67 | 1.22 |
| H39 | 1 | 0.307 0.638 0.146 | 1 | 1.630 | -0.630 | 10.30 | 1.35 |
| H40 | 1 | 0.577 0.974 0.791 | 1 | 0.997 | +0.003 | 10.73 | 1.37 |
| H41 | 1 | 0.261 0.205 0.931 | 1 | 1.007 | -0.007 | 10.75 | 1.37 |
| H42 | 1 | 0.012 0.102 0.745 | 1 | 1.010 | -0.010 | 9.42 | 1.31 |

For an error bar the charges were found again in r²SCAN with lighter settings: 500 eV, a 4×4×2 mesh, a grid of 72×80×192 points and no rVV10.

```
* Integrated atomic properties
# Integrable properties 1 to 4
# Id   cp   ncp   Name  Z   mult     Volume            Pop             Lap          electrons
  1    1    1      H    1   --   7.65606396E+01  9.84040132E-01  5.02928304E-01  9.83632649E-01
  2    2    2      H    1   --   5.71895306E+01  1.62717194E+00  1.40532496E-01  1.62722393E+00
  3    3    3      H    1   --   5.84524975E+01  1.62948845E+00 -3.83159411E-01  1.62958958E+00
  4    4    4      H    1   --   4.78891305E+01  1.00405249E+00  2.67446081E-01  1.00407418E+00
  5    5    5      H    1   --   4.12687529E+01  1.61794065E+00  1.16954702E-01  1.61794931E+00
  6    6    6      H    1   --   6.82771268E+01  1.01239134E+00  1.19075425E-01  1.01207492E+00
  7    7    7      H    1   --   5.16463873E+01  1.65772362E+00  5.90108217E-02  1.65777452E+00
  8    8    8      H    1   --   4.45183088E+01  1.64003969E+00  8.27170488E-01  1.64007554E+00
  9    9    9      H    1   --   4.75248544E+01  1.00955539E+00  1.65407136E-01  1.00959682E+00
  10   10   10     H    1   --   6.74531267E+01  1.39929491E+00 -5.67615995E-02  1.39908025E+00
  11   11   11     H    1   --   4.74255815E+01  1.62226281E+00  3.33325897E-01  1.62229170E+00
  12   12   12     H    1   --   4.42964416E+01  1.63320017E+00 -2.93829262E-01  1.63323737E+00
  13   13   13     H    1   --   6.97839160E+01  9.98620585E-01 -1.07451769E-01  9.98175649E-01
  14   14   14     H    1   --   6.39404158E+01  1.00738244E+00  1.10176215E-02  1.00722498E+00
  15   15   15     H    1   --   5.76902823E+01  1.62779204E+00  1.05321765E-01  1.62787018E+00
  16   16   16     H    1   --   4.56570982E+01  1.63591372E+00  5.71100542E-01  1.63592699E+00
  17   17   17     H    1   --   4.42571202E+01  1.63202328E+00 -3.74692717E-01  1.63207936E+00
  18   18   18     H    1   --   4.45331762E+01  1.64011928E+00  2.57135500E+00  1.64015732E+00
  19   19   19     H    1   --   6.86639963E+01  1.00158254E+00 -3.07815518E-02  1.00125105E+00
  20   20   20     H    1   --   4.43017813E+01  1.63243859E+00 -4.05433039E-01  1.63249792E+00
  21   21   21     H    1   --   6.70996640E+01  1.02381599E+00 -2.00311229E-01  1.02358510E+00
  22   22   22     H    1   --   7.40746366E+01  9.89894566E-01 -1.66014392E-02  9.89513558E-01
  23   23   23     H    1   --   9.96888609E+01  1.62963729E+00  2.66489473E-02  1.62979762E+00
  24   24   24     H    1   --   5.90765175E+01  1.62919859E+00 -3.13080978E-01  1.62930499E+00
  25   25   25     H    1   --   5.56381521E+01  1.00401665E+00  1.32687868E-01  1.00404435E+00
  26   26   26     H    1   --   4.13460308E+01  1.61761402E+00 -8.02841110E-02  1.61762826E+00
  27   27   27     H    1   --   7.47999567E+01  9.94152240E-01  1.84433074E-02  9.94006371E-01
  28   28   28     H    1   --   6.90303915E+01  1.62869699E+00 -2.94462285E-01  1.62875612E+00
  29   29   29     H    1   --   7.33736966E+01  1.01633771E+00 -7.76918309E-02  1.01629463E+00
  30   30   30     H    1   --   5.47001168E+01  1.00812752E+00  7.57533233E-02  1.00819056E+00
  31   31   31     H    1   --   6.77061877E+01  1.39749771E+00 -9.91852265E-01  1.39728980E+00
  32   32   32     H    1   --   4.74873489E+01  1.62272057E+00  2.84587358E-01  1.62275005E+00
  33   33   33     H    1   --   4.43423135E+01  1.63371071E+00 -1.41478462E-01  1.63374955E+00
  34   34   34     H    1   --   7.19715134E+01  9.99959396E-01 -5.67194012E-02  9.99564708E-01
  35   35   35     H    1   --   7.23000839E+01  1.01867798E+00  5.63136673E-03  1.01857771E+00
  36   36   36     H    1   --   8.49472494E+01  1.62713005E+00  5.16386592E-03  1.62728633E+00
  37   37   37     H    1   --   4.56119649E+01  1.63667104E+00  6.11373643E-01  1.63668718E+00
  38   38   38     H    1   --   5.16396525E+01  1.65778906E+00  3.18528028E-02  1.65783874E+00
  39   39   39     H    1   --   6.93518394E+01  1.62871309E+00 -2.39051295E-01  1.62876591E+00
  40   40   40     H    1   --   7.27342461E+01  1.00339125E+00 -2.50119329E-03  1.00302518E+00
  41   41   41     H    1   --   7.19813432E+01  9.98871371E-01  3.28382829E-02  9.98709224E-01
  42   42   42     H    1   --   6.42182919E+01  1.01983883E+00 -1.55631098E-01  1.01960104E+00
  43   43   43     Sc   21  --   7.03800713E+01  1.91799094E+01 -1.54635829E-01  9.31293847E+00
  44   44   44     Sc   21  --   7.15349027E+01  1.84007213E+01 -3.22910812E-03  9.27466399E+00
  45   45   45     Sc   21  --   7.12981167E+01  1.96340082E+01 -9.79654250E-01  9.28352211E+00
  46   46   46     Sc   21  --   7.14508222E+01  1.86268126E+01 -2.22252222E-01  9.29317245E+00
  47   47   47     Sc   21  --   7.11236140E+01  1.79145051E+01  2.98497798E-01  9.22136420E+00
  48   48   48     Sc   21  --   7.03272708E+01  1.88262508E+01 -1.65382727E-01  9.31396671E+00
  49   49   49     Sc   21  --   7.14984706E+01  1.84095260E+01 -1.20787174E-01  9.27508953E+00
  50   50   50     Sc   21  --   7.16122935E+01  1.95935200E+01 -7.06426218E-01  9.28226417E+00
  51   51   51     Sc   21  --   7.14824598E+01  1.85393256E+01  6.88822263E-02  9.29323351E+00
  52   52   52     Sc   21  --   7.12524367E+01  1.80221745E+01  1.30180355E-01  9.21822524E+00
  53   53   53     Sb   51  --   2.75048579E+02  8.18011139E+01 -2.70364618E+00  1.51484236E+01
  54   54   54     Sb   51  --   2.24624844E+02  5.56843253E+01  6.08615515E-01  1.60679346E+01
  55   55   55     Sb   51  --   2.74934178E+02  5.57089426E+01  6.71698428E-01  1.51507628E+01
  56   56   56     Sb   51  --   2.24672121E+02  5.64085540E+01  4.84287278E-01  1.60676857E+01
------------------------------------------------------------------------------------------------
  Sum                            4.23569040E+03  4.93549186E+02  5.25551824E-12  2.11999998E+02
```

critic2 took 2.5 s, reading the grids included, with 16 threads (AMD EPYC).

The error bar is the size of the change in each element's mean. It covers the settings, but neither the functional nor the choice of how to divide space.

| Element | First run (e) | Lighter settings (e) | ± |
| --- | --- | --- | --- |
| Sc | +1.721 | +1.723 | 0.002 |
| Sb | -0.592 | -0.609 | 0.017 |
| H | -0.353 | -0.352 | 0.001 |

Hirshfeld's rule divides space otherwise. It shares the density at each point among the atoms in proportion to their free, neutral densities, and usually gives smaller charges. Here it was applied to the smooth valence density of the first run.

```
* Integrated atomic properties
# Integrable properties 1 to 4
# Id   cp   ncp   Name  Z   mult     Volume            Pop             Lap          electrons
  1    1    1      H    1   --   7.71672176E+01  9.94663379E-01  1.40035978E-04  9.94616669E-01
  2    2    2      H    1   --   3.20451784E+01  1.14388593E+00 -5.48450847E-02  1.14231112E+00
  3    3    3      H    1   --   3.26010154E+01  1.14126209E+00 -7.48910385E-02  1.13976509E+00
  4    4    4      H    1   --   4.72358003E+01  9.72046496E-01 -7.76706053E-03  9.71783810E-01
  5    5    5      H    1   --   2.53927301E+01  1.16233102E+00  9.86281628E-02  1.15995574E+00
  6    6    6      H    1   --   6.96323500E+01  1.01261372E+00 -5.61781662E-03  1.01255196E+00
  7    7    7      H    1   --   2.90123142E+01  1.14945745E+00 -3.42164742E-02  1.14765551E+00
  8    8    8      H    1   --   2.61921254E+01  1.13074743E+00 -7.82969319E-03  1.12893177E+00
  9    9    9      H    1   --   4.66075232E+01  9.73035878E-01 -9.96423389E-03  9.72767265E-01
  10   10   10     H    1   --   4.41640808E+01  1.05678379E+00  9.00290774E-02  1.04990396E+00
  11   11   11     H    1   --   2.75284634E+01  1.12657614E+00 -3.63920975E-02  1.12498017E+00
  12   12   12     H    1   --   2.61386463E+01  1.13129455E+00 -3.17150019E-03  1.12949464E+00
  13   13   13     H    1   --   7.08502648E+01  1.00225018E+00 -6.56447982E-03  1.00220628E+00
  14   14   14     H    1   --   6.83883733E+01  1.02516433E+00  1.16733210E-02  1.02503506E+00
  15   15   15     H    1   --   3.21684594E+01  1.14271421E+00 -5.87451157E-02  1.14116412E+00
  16   16   16     H    1   --   2.70005564E+01  1.15763661E+00  2.96315109E-02  1.15549276E+00
  17   17   17     H    1   --   2.71349728E+01  1.16390043E+00  5.01684928E-02  1.16168303E+00
  18   18   18     H    1   --   2.61996503E+01  1.13074138E+00 -8.49914557E-03  1.12892626E+00
  19   19   19     H    1   --   6.86012057E+01  9.99940573E-01 -9.60134763E-03  9.99901598E-01
  20   20   20     H    1   --   2.71540141E+01  1.16400096E+00  5.04236313E-02  1.16178467E+00
  21   21   21     H    1   --   6.56438057E+01  1.00392466E+00 -4.03292735E-02  1.00387440E+00
  22   22   22     H    1   --   7.33565732E+01  9.97985067E-01 -9.99732542E-03  9.97939606E-01
  23   23   23     H    1   --   5.00991486E+01  1.15701250E+00 -1.98128967E-01  1.15598027E+00
  24   24   24     H    1   --   3.26311996E+01  1.13987915E+00 -7.62215619E-02  1.13839241E+00
  25   25   25     H    1   --   5.39062500E+01  9.69673483E-01 -2.31323910E-02  9.69392483E-01
  26   26   26     H    1   --   2.54334192E+01  1.16180146E+00  9.59389189E-02  1.15944095E+00
  27   27   27     H    1   --   7.52628607E+01  1.01040944E+00 -7.62127641E-04  1.01035055E+00
  28   28   28     H    1   --   3.73396139E+01  1.13892135E+00 -1.13733000E-01  1.13759569E+00
  29   29   29     H    1   --   7.42488651E+01  1.01265916E+00 -1.19110566E-03  1.01258876E+00
  30   30   30     H    1   --   5.34403499E+01  9.69225687E-01 -2.07485877E-02  9.68975550E-01
  31   31   31     H    1   --   4.45243676E+01  1.05648711E+00  9.26893371E-02  1.04960142E+00
  32   32   32     H    1   --   2.75681462E+01  1.12686970E+00 -3.61867554E-02  1.12526566E+00
  33   33   33     H    1   --   2.61709470E+01  1.13144556E+00 -3.43232412E-03  1.12964654E+00
  34   34   34     H    1   --   7.19166181E+01  9.97654285E-01 -7.52611069E-03  9.97604641E-01
  35   35   35     H    1   --   7.28155771E+01  1.01292136E+00 -2.67638765E-03  1.01280286E+00
  36   36   36     H    1   --   4.42256947E+01  1.15373788E+00 -1.93128054E-01  1.15268567E+00
  37   37   37     H    1   --   2.69695390E+01  1.15813066E+00  3.17251393E-02  1.15597687E+00
  38   38   38     H    1   --   2.90030872E+01  1.14952410E+00 -3.31737735E-02  1.14772033E+00
  39   39   39     H    1   --   3.74577586E+01  1.13896726E+00 -1.13974490E-01  1.13764244E+00
  40   40   40     H    1   --   7.18895160E+01  1.00086390E+00  3.15756789E-03  1.00082370E+00
  41   41   41     H    1   --   7.44769783E+01  1.01457588E+00 -3.77403799E-03  1.01448254E+00
  42   42   42     H    1   --   6.36161264E+01  1.00538973E+00 -3.01219276E-02  1.00534645E+00
  43   43   43     Sc   21  --   1.40117055E+02  2.00190568E+01  4.41273673E-01  1.07669596E+01
  44   44   44     Sc   21  --   1.45103624E+02  2.21814949E+01  4.84176663E-01  1.07136481E+01
  45   45   45     Sc   21  --   1.42126555E+02  2.00153896E+01  4.97340919E-01  1.06844107E+01
  46   46   46     Sc   21  --   1.30098988E+02  2.05608319E+01  4.02534277E-01  1.06997192E+01
  47   47   47     Sc   21  --   1.56969435E+02  2.01070508E+01  2.68624797E-01  1.06774170E+01
  48   48   48     Sc   21  --   1.39931285E+02  2.00085311E+01  4.40244622E-01  1.07681756E+01
  49   49   49     Sc   21  --   1.44996419E+02  2.25514390E+01  4.75841247E-01  1.07142589E+01
  50   50   50     Sc   21  --   1.43972985E+02  2.00049180E+01  5.04290054E-01  1.06808627E+01
  51   51   51     Sc   21  --   1.30169228E+02  2.05614830E+01  4.03158143E-01  1.06994296E+01
  52   52   52     Sc   21  --   1.57172048E+02  2.03478333E+01  2.73422032E-01  1.06720774E+01
  53   53   53     Sb   51  --   2.52108672E+02  4.89056913E+01 -6.14694639E-01  1.48986209E+01
  54   54   54     Sb   51  --   1.69291727E+02  4.92208260E+01 -1.14316627E+00  1.49458658E+01
  55   55   55     Sb   51  --   2.51107617E+02  4.93227325E+01 -6.17314207E-01  1.48978183E+01
  56   56   56     Sb   51  --   1.69313382E+02  4.91567834E+01 -1.14359321E+00  1.49456934E+01
------------------------------------------------------------------------------------------------
  Sum                            4.23569040E+03  4.48253168E+02 -1.27212241E-10  2.11999999E+02
```

critic2 took 15.9 s, reading the grids included, with 16 threads (AMD EPYC).

| Element | Valence | Mean N | Hirshfeld charge (e) | Bader charge (e) |
| --- | --- | --- | --- | --- |
| Sc | 11 | 10.708 | +0.292 | +1.721 |
| Sb | 15 | 14.922 | +0.078 | -0.592 |
| H | 1 | 1.077 | -0.077 | -0.353 |

The nominal charges are oxidation states that were assumed with the composition, and not calculated, so they need not be this structure's. Against them the mean Bader charges are Sc +1.72 for +3 (57%), Sb -0.59 for +3 (the opposite sign) and H -0.35 for -1 (35%).

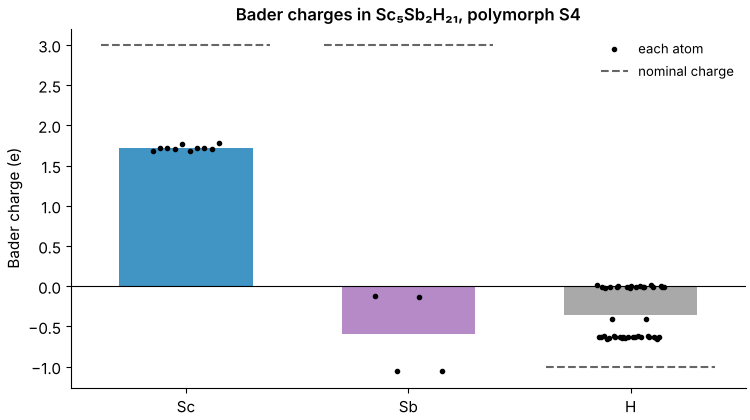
The Bader charge of each atom (dots) and each element's mean (bars), with the assumed nominal charges (dashed).

Neighbours are pairs with no third atom in the sphere that they span, and within 1.2 times either atom's nearest distance, with each distance scaled by the two covalent radii. A contact with under a fifth of the density of the densest one between the same elements is left out, as is one whose line dips twice. Along each pair's straight line the density of all electrons was interpolated, and its least value found. That lies close to the bond critical point of an unbent bond. It is low where closed shells touch, and higher where electrons are shared. Its place divides the distance into two radii.

| Pair | Distance (Å) | In the cell | Least density (e/Å³) | First radius (Å) | Second radius (Å) |
| --- | --- | --- | --- | --- | --- |
| H19–H34 | 0.741 | 1 | 1.859 | 0.37 | 0.37 |
| H14–H6 | 0.744 | 1 | 1.847 | 0.37 | 0.37 |
| H13–H40 | 0.745 | 1 | 1.845 | 0.37 | 0.37 |
| H22–H42 | 0.746 | 1 | 1.834 | 0.37 | 0.37 |
| H29–H41 | 0.746 | 1 | 1.833 | 0.37 | 0.37 |
| H27–H35 | 0.748 | 1 | 1.823 | 0.37 | 0.37 |
| H1–H21 | 0.753 | 1 | 1.802 | 0.38 | 0.38 |
| H25–H30 | 0.760 | 1 | 1.774 | 0.38 | 0.38 |
| H4–H9 | 0.761 | 1 | 1.771 | 0.38 | 0.38 |
| Sb1–H31 | 1.765 | 1 | 0.690 | 1.09 | 0.67 |
| Sb3–H10 | 1.765 | 1 | 0.689 | 1.09 | 0.67 |
| Sc5–H5 | 1.862 | 1 | 0.423 | 1.10 | 0.76 |
| Sc10–H26 | 1.864 | 1 | 0.421 | 1.10 | 0.76 |
| Sc6–H37 | 1.911 | 1 | 0.379 | 1.13 | 0.78 |
| Sc1–H16 | 1.913 | 1 | 0.377 | 1.13 | 0.78 |
| Sc9–H5 | 1.921 | 1 | 0.361 | 1.13 | 0.79 |
| Sc4–H5 | 1.922 | 1 | 0.360 | 1.13 | 0.79 |
| Sc4–H26 | 1.924 | 1 | 0.359 | 1.14 | 0.79 |
| Sc9–H26 | 1.924 | 1 | 0.359 | 1.14 | 0.79 |
| Sc2–H20 | 1.947 | 1 | 0.350 | 1.15 | 0.80 |
| Sc2–H17 | 1.947 | 1 | 0.350 | 1.15 | 0.80 |
| Sc7–H20 | 1.947 | 1 | 0.350 | 1.15 | 0.80 |
| Sc7–H17 | 1.948 | 1 | 0.349 | 1.15 | 0.80 |
| Sc4–H37 | 1.965 | 1 | 0.332 | 1.14 | 0.83 |
| Sc9–H37 | 1.965 | 1 | 0.333 | 1.14 | 0.83 |
| Sc9–H16 | 1.966 | 1 | 0.332 | 1.14 | 0.83 |
| Sc4–H16 | 1.967 | 1 | 0.331 | 1.14 | 0.83 |
| Sc1–H20 | 1.969 | 1 | 0.323 | 1.14 | 0.83 |
| Sc6–H17 | 1.970 | 1 | 0.322 | 1.14 | 0.83 |
| Sc7–H38 | 2.000 | 1 | 0.308 | 1.16 | 0.84 |
| Sc2–H7 | 2.001 | 1 | 0.307 | 1.16 | 0.84 |
| Sc10–H2 | 2.001 | 1 | 0.310 | 1.16 | 0.84 |
| Sc5–H15 | 2.005 | 1 | 0.307 | 1.16 | 0.84 |
| Sc1–H7 | 2.006 | 1 | 0.302 | 1.16 | 0.84 |
| Sc6–H38 | 2.006 | 1 | 0.303 | 1.16 | 0.84 |
| Sc1–H38 | 2.007 | 1 | 0.302 | 1.16 | 0.84 |
| Sc6–H7 | 2.007 | 1 | 0.302 | 1.16 | 0.84 |
| Sc5–H3 | 2.012 | 1 | 0.304 | 1.17 | 0.85 |
| Sc10–H24 | 2.015 | 1 | 0.302 | 1.17 | 0.85 |
| Sc5–H36 | 2.016 | 1 | 0.323 | 1.17 | 0.85 |
| Sc8–H32 | 2.022 | 1 | 0.295 | 1.17 | 0.85 |
| Sc10–H36 | 2.022 | 1 | 0.319 | 1.17 | 0.85 |
| Sc3–H11 | 2.023 | 1 | 0.295 | 1.17 | 0.85 |
| Sc5–H23 | 2.024 | 1 | 0.319 | 1.17 | 0.85 |
| Sc10–H23 | 2.028 | 1 | 0.316 | 1.18 | 0.85 |
| Sc8–H2 | 2.030 | 1 | 0.296 | 1.18 | 0.85 |
| Sc3–H2 | 2.031 | 1 | 0.295 | 1.18 | 0.85 |
| Sc3–H15 | 2.033 | 1 | 0.294 | 1.18 | 0.85 |
| Sc3–H12 | 2.034 | 1 | 0.281 | 1.18 | 0.85 |
| Sc8–H15 | 2.034 | 1 | 0.294 | 1.18 | 0.85 |
| Sc8–H33 | 2.035 | 1 | 0.281 | 1.18 | 0.85 |
| Sc8–H3 | 2.050 | 1 | 0.285 | 1.17 | 0.88 |
| Sc3–H3 | 2.053 | 1 | 0.283 | 1.17 | 0.88 |
| Sc3–H24 | 2.053 | 1 | 0.283 | 1.17 | 0.88 |
| Sc8–H24 | 2.053 | 1 | 0.283 | 1.17 | 0.88 |
| Sc2–H18 | 2.067 | 1 | 0.261 | 1.18 | 0.89 |
| Sc7–H8 | 2.067 | 1 | 0.261 | 1.18 | 0.89 |
| Sc4–H12 | 2.075 | 1 | 0.256 | 1.18 | 0.89 |
| Sc9–H33 | 2.078 | 1 | 0.254 | 1.18 | 0.89 |
| Sc1–H39 | 2.082 | 1 | 0.264 | 1.19 | 0.90 |
| Sc6–H28 | 2.084 | 1 | 0.263 | 1.19 | 0.90 |
| Sc7–H28 | 2.092 | 1 | 0.262 | 1.19 | 0.90 |
| Sc2–H28 | 2.094 | 1 | 0.260 | 1.19 | 0.90 |
| Sc2–H39 | 2.094 | 1 | 0.261 | 1.19 | 0.90 |
| Sc7–H39 | 2.095 | 1 | 0.260 | 1.19 | 0.90 |
| Sc9–H8 | 2.099 | 1 | 0.244 | 1.20 | 0.90 |
| Sc4–H18 | 2.100 | 1 | 0.243 | 1.20 | 0.90 |
| Sc5–H32 | 2.109 | 1 | 0.241 | 1.20 | 0.91 |
| Sc5–H11 | 2.111 | 1 | 0.239 | 1.20 | 0.91 |
| Sc10–H32 | 2.114 | 1 | 0.238 | 1.20 | 0.91 |
| Sc6–H18 | 2.115 | 1 | 0.234 | 1.21 | 0.91 |
| Sc1–H8 | 2.116 | 1 | 0.233 | 1.21 | 0.91 |
| Sc1–H18 | 2.116 | 1 | 0.233 | 1.21 | 0.91 |
| Sc6–H8 | 2.116 | 1 | 0.233 | 1.21 | 0.91 |
| Sc10–H11 | 2.118 | 1 | 0.236 | 1.21 | 0.91 |
| Sc5–H33 | 2.131 | 1 | 0.227 | 1.21 | 0.92 |
| Sc10–H33 | 2.132 | 1 | 0.226 | 1.22 | 0.92 |
| Sc10–H12 | 2.134 | 1 | 0.225 | 1.20 | 0.94 |
| Sc5–H12 | 2.135 | 1 | 0.225 | 1.20 | 0.94 |
| Sc7–H10 | 2.183 | 1 | 0.198 | 1.24 | 0.94 |
| Sc2–H31 | 2.185 | 1 | 0.197 | 1.25 | 0.94 |
| Sc3–H9 | 2.273 | 1 | 0.157 | 1.25 | 1.02 |
| Sc3–H4 | 2.277 | 1 | 0.156 | 1.25 | 1.02 |
| Sc4–H11 | 2.289 | 1 | 0.163 | 1.26 | 1.03 |
| Sc9–H32 | 2.296 | 1 | 0.161 | 1.26 | 1.03 |
| Sc8–H25 | 2.304 | 1 | 0.145 | 1.27 | 1.04 |
| Sc8–H30 | 2.305 | 1 | 0.145 | 1.27 | 1.04 |
| Sb1–Sb3 | 3.283 | 1 | 0.200 | 1.64 | 1.64 |
| Sb2–Sb4 | 3.292 | 1 | 0.191 | 1.65 | 1.65 |
| Sb2–Sb4 | 3.296 | 1 | 0.190 | 1.65 | 1.65 |
| Sb1–Sb3 | 3.305 | 1 | 0.194 | 1.65 | 1.65 |
| Sc3–Sb4 | 3.050 | 1 | 0.178 | 1.31 | 1.74 |
| Sc3–Sb2 | 3.053 | 1 | 0.177 | 1.31 | 1.74 |
| Sc8–Sb2 | 3.058 | 1 | 0.175 | 1.31 | 1.74 |
| Sc8–Sb4 | 3.059 | 1 | 0.175 | 1.32 | 1.74 |
| Sc6–Sb1 | 3.069 | 1 | 0.193 | 1.32 | 1.75 |
| Sc1–Sb1 | 3.072 | 1 | 0.192 | 1.32 | 1.75 |
| Sc6–Sb3 | 3.072 | 1 | 0.191 | 1.32 | 1.75 |
| Sc1–Sb3 | 3.073 | 1 | 0.191 | 1.32 | 1.75 |
| Sc4–Sb2 | 3.083 | 1 | 0.174 | 1.33 | 1.76 |
| Sc9–Sb2 | 3.083 | 1 | 0.175 | 1.33 | 1.76 |
| Sc9–Sb4 | 3.084 | 1 | 0.174 | 1.33 | 1.76 |
| Sc4–Sb4 | 3.086 | 1 | 0.174 | 1.33 | 1.76 |
| Sc7–Sb2 | 3.119 | 1 | 0.153 | 1.31 | 1.81 |
| Sc2–Sb2 | 3.121 | 1 | 0.152 | 1.31 | 1.81 |
| Sc2–Sb4 | 3.122 | 1 | 0.152 | 1.31 | 1.81 |
| Sc7–Sb4 | 3.122 | 1 | 0.152 | 1.31 | 1.81 |

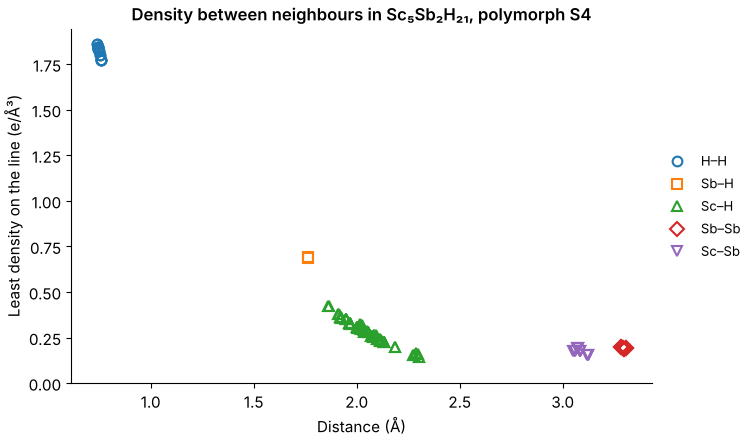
The least electron density on the straight line between each pair of neighbours, against their distance.

This is the density in e/Å³ along the densest contact of each pair of elements, against the share of the way from the first atom to the second.

| Share | H–H, 0.74 Å | Sb–H, 1.76 Å | Sc–H, 1.86 Å | Sb–Sb, 3.28 Å | Sc–Sb, 3.07 Å |
| --- | --- | --- | --- | --- | --- |
| 0.15 | 2.4 | 49.8 | 15 | 13.2 | 6.3 |
| 0.20 | 2.23 | 29.3 | 7.91 | 3.73 | 3.13 |
| 0.25 | 2.1 | 18.8 | 6.02 | 1.24 | 1.29 |
| 0.30 | 2.01 | 10.1 | 4.05 | 0.59 | 0.531 |
| 0.35 | 1.94 | 5.03 | 2.48 | 0.367 | 0.273 |
| 0.40 | 1.89 | 2.58 | 1.46 | 0.265 | 0.2 |
| 0.45 | 1.87 | 1.47 | 0.877 | 0.215 | 0.196 |
| 0.50 | 1.86 | 0.975 | 0.578 | 0.2 | 0.224 |
| 0.55 | 1.87 | 0.77 | 0.451 | 0.216 | 0.275 |
| 0.60 | 1.89 | 0.699 | 0.423 | 0.265 | 0.356 |
| 0.65 | 1.94 | 0.699 | 0.456 | 0.367 | 0.489 |
| 0.70 | 2.01 | 0.751 | 0.539 | 0.588 | 0.79 |
| 0.75 | 2.1 | 0.856 | 0.68 | 1.24 | 1.72 |
| 0.80 | 2.23 | 1.01 | 0.889 | 3.73 | 5.17 |
| 0.85 | 2.4 | 1.24 | 1.19 | 13.2 | 16.6 |

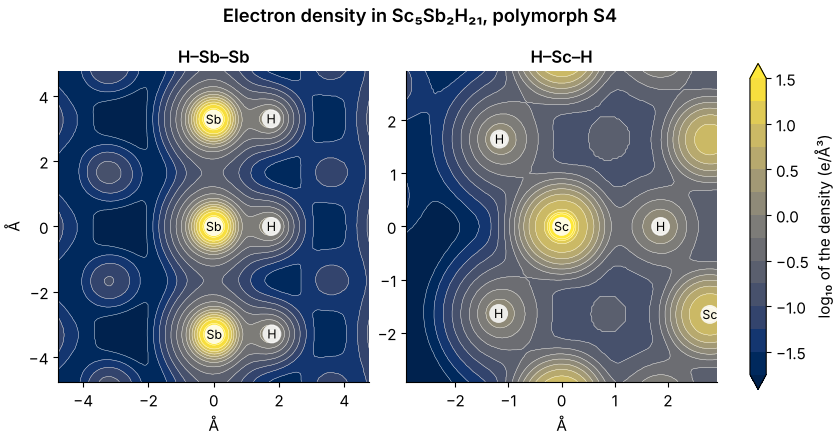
The density of all electrons in planes through H–Sb–Sb and H–Sc–H, with contours a quarter of a decade apart. Atoms within 0.35 Å of a plane are labelled.

The electron localisation function, ELF, is near 1 where electrons pair, 0.5 in a uniform gas, and near 0 between closed shells. It was found from the smooth valence orbitals on a grid of 36×40×96 points, so it is only qualitative near a nucleus, and means nothing inside the cores. These are its values along the same lines.

| Share | H–H | Sb–H | Sc–H | Sb–Sb | Sc–Sb |
| --- | --- | --- | --- | --- | --- |
| 0.25 | 1.00 | 0.02 | 0.85 | 0.41 | 0.71 |
| 0.30 | 1.00 | 0.06 | 0.85 | 0.46 | 0.36 |
| 0.35 | 1.00 | 0.14 | 0.80 | 0.47 | 0.14 |
| 0.40 | 1.00 | 0.24 | 0.65 | 0.53 | 0.15 |
| 0.45 | 1.00 | 0.33 | 0.41 | 0.53 | 0.38 |
| 0.50 | 1.00 | 0.39 | 0.23 | 0.50 | 0.64 |
| 0.55 | 1.00 | 0.47 | 0.19 | 0.53 | 0.71 |
| 0.60 | 1.00 | 0.57 | 0.32 | 0.53 | 0.63 |
| 0.65 | 1.00 | 0.72 | 0.56 | 0.47 | 0.54 |
| 0.70 | 1.00 | 0.87 | 0.81 | 0.46 | 0.49 |
| 0.75 | 1.00 | 0.96 | 0.97 | 0.41 | 0.39 |

| Pair | Mean ELF where the density is least |
| --- | --- |
| H–H | 1.00 |
| Sb–H | 0.62 |
| Sc–H | 0.17 |
| Sb–Sb | 0.43 |
| Sc–Sb | 0.20 |

Its maxima above 0.6 that lie over 0.45 Å from every nucleus mark bonding pairs, lone pairs, or the closed outer shell of an anion or a cation. One this close to a heavy atom can lie inside its core. In a void with almost no density the function is unreliable. Those over 0.5 Å beyond the nearest atom's covalent radius aren't listed. This is the highest beside each site.

| Nearest site | ELF | Fractional position | Distance (Å) | Next nearest | Its distance (Å) |
| --- | --- | --- | --- | --- | --- |
| H27 | 1.00 | 0.333 0.725 0.917 | 0.49 | H35 | 0.55 |
| H41 | 1.00 | 0.333 0.225 0.927 | 0.45 | H29 | 0.48 |
| H13 | 1.00 | 0.500 0.950 0.781 | 0.50 | H40 | 0.52 |
| H40 | 1.00 | 0.528 0.025 0.781 | 0.46 | H13 | 0.47 |
| H19 | 1.00 | 0.167 0.475 0.802 | 0.46 | H34 | 0.50 |
| H34 | 1.00 | 0.167 0.500 0.792 | 0.46 | H19 | 0.46 |
| H1 | 1.00 | 0.750 0.400 0.781 | 0.58 | H21 | 0.59 |
| H22 | 1.00 | 0.056 0.025 0.750 | 0.54 | H42 | 0.57 |
| H42 | 1.00 | 0.028 0.025 0.750 | 0.52 | H22 | 0.56 |

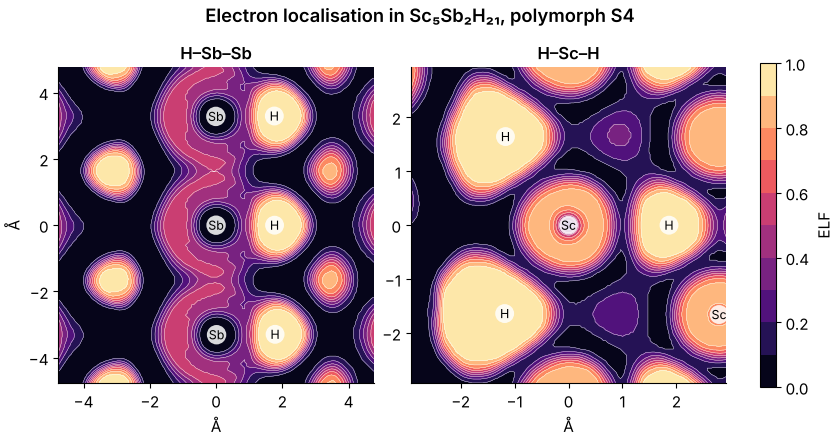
The electron localisation function of the valence electrons in planes through H–Sb–Sb and H–Sc–H. Atoms within 0.35 Å of a plane are labelled, and values inside their cores mean nothing. Any specks or ragged edges where the density is low are numerical noise.

VASP averages an electron's electrostatic energy in the smooth density over a small sphere round each nucleus. Between atoms of one element, a lower energy tends to bind the core electrons more tightly. It isn't a core level, which also feels exchange and correlation, and the true shape of the atom's own shells inside its sphere. So calculated core levels can split by more or less. These are VASP's values in eV, with the atoms in order of atomic number.

```
 average (electrostatic) potential at core
       1 -34.2164       2 -33.5354       3 -33.4558       4 -35.7120       5 -34.1225
       6 -33.9969       7 -33.5431       8 -33.7761       9 -35.7174      10 -34.2565
      11 -33.6583      12 -33.9160      13 -34.2007      14 -34.0146      15 -33.5461
      16 -33.7664      17 -33.7045      18 -33.7728      19 -34.3197      20 -33.7104
      21 -34.2547      22 -34.2883      23 -32.2795      24 -33.4828      25 -35.6969
      26 -34.1075      27 -34.1064      28 -32.9734      29 -34.1238      30 -35.6992
      31 -34.2447      32 -33.6626      33 -33.9200      34 -34.3169      35 -34.1193
      36 -32.3447      37 -33.7795      38 -33.5473      39 -32.9758      40 -34.1958
      41 -34.1302      42 -34.3294      43-105.3059      44-105.7583      45-105.9905
      46-105.7276      47-105.5568      48-105.2943      49-105.7555      50-106.0114
      51-105.7295      52-105.5891      53 -89.3169      54 -89.4242      55 -89.3264
      56 -89.4245
```

| Site | Energy at the core (eV) | Below the element's mean (eV) | Madelung potential of the Bader charges (V) | Of the nominal charges (V) |
| --- | --- | --- | --- | --- |
| Sc1 | -105.306 | -0.37 | -14.45 | +35.07 |
| Sc2 | -105.758 | +0.09 | -15.65 | +35.89 |
| Sc3 | -105.990 | +0.32 | -14.78 | -14.97 |
| Sc4 | -105.728 | +0.06 | -15.10 | +41.31 |
| Sc5 | -105.557 | -0.12 | -16.83 | -31.24 |
| Sc6 | -105.294 | -0.38 | -14.44 | +35.22 |
| Sc7 | -105.755 | +0.08 | -15.66 | +35.91 |
| Sc8 | -106.011 | +0.34 | -14.78 | -14.75 |
| Sc9 | -105.730 | +0.06 | -15.09 | +41.39 |
| Sc10 | -105.589 | -0.08 | -16.82 | -31.49 |
| Sb1 | -89.317 | -0.06 | -1.15 | -16.40 |
| Sb2 | -89.424 | +0.05 | +9.57 | +55.78 |
| Sb3 | -89.326 | -0.05 | -1.15 | -16.50 |
| Sb4 | -89.424 | +0.05 | +9.56 | +55.76 |
| H1 | -34.216 | +0.23 | -3.64 | -94.25 |
| H2 | -33.535 | -0.45 | +10.49 | +3.28 |
| H3 | -33.456 | -0.53 | +10.45 | +2.93 |
| H4 | -35.712 | +1.72 | -0.89 | -68.04 |
| H5 | -34.123 | +0.13 | +11.77 | +70.25 |
| H6 | -33.997 | +0.01 | -3.20 | -92.00 |
| H7 | -33.543 | -0.45 | +11.62 | +85.59 |
| H8 | -33.776 | -0.21 | +11.88 | +90.57 |
| H9 | -35.717 | +1.73 | -0.83 | -68.07 |
| H10 | -34.257 | +0.27 | +1.74 | +27.26 |
| H11 | -33.658 | -0.33 | +10.61 | +42.07 |
| H12 | -33.916 | -0.07 | +11.66 | +45.48 |
| H13 | -34.201 | +0.21 | -2.99 | -96.87 |
| H14 | -34.015 | +0.03 | – | -81.06 |
| H15 | -33.546 | -0.44 | +10.43 | +2.74 |
| H16 | -33.766 | -0.22 | +11.43 | +92.74 |
| H17 | -33.705 | -0.28 | +11.40 | +78.10 |
| H18 | -33.773 | -0.22 | +11.88 | +90.57 |
| H19 | -34.320 | +0.33 | -2.84 | -96.32 |
| H20 | -33.710 | -0.28 | +11.41 | +77.99 |
| H21 | -34.255 | +0.27 | -2.59 | -93.00 |
| H22 | -34.288 | +0.30 | – | -95.04 |
| H23 | -32.279 | -1.71 | +7.91 | -27.17 |
| H24 | -33.483 | -0.51 | +10.44 | +2.51 |
| H25 | -35.697 | +1.71 | -0.93 | -66.84 |
| H26 | -34.108 | +0.12 | +11.73 | +70.05 |
| H27 | -34.106 | +0.12 | – | -54.44 |
| H28 | -32.973 | -1.02 | +9.32 | +61.86 |
| H29 | -34.124 | +0.14 | -3.84 | -52.72 |
| H30 | -35.699 | +1.71 | -0.89 | -66.89 |
| H31 | -34.245 | +0.26 | +1.74 | +27.29 |
| H32 | -33.663 | -0.33 | +10.64 | +42.25 |
| H33 | -33.920 | -0.07 | +11.69 | +45.71 |
| H34 | -34.317 | +0.33 | -3.25 | -96.74 |
| H35 | -34.119 | +0.13 | -3.41 | -58.82 |
| H36 | -32.345 | -1.64 | +7.92 | -28.57 |
| H37 | -33.779 | -0.21 | +11.47 | +92.81 |
| H38 | -33.547 | -0.44 | +11.62 | +85.59 |
| H39 | -32.976 | -1.01 | +9.32 | +61.77 |
| H40 | -34.196 | +0.21 | -3.23 | -95.87 |
| H41 | -34.130 | +0.14 | -3.59 | -56.96 |
| H42 | -34.329 | +0.34 | -2.91 | -92.53 |

The Madelung potentials are Ewald sums over point charges at the other nuclei. A higher one binds electrons more tightly, but it leaves out the atom's own charge and the shapes of its neighbours, so it need not follow small shifts. Their energy, E = ½ Σ qV, is -3.89 eV per atom with the Bader charges and 8.18 with the nominal ones.

## Powder patterns and thermal motion of polymorph S4

DFT here is VASP in r²SCAN+rVV10.

The phonons here are calculated in the learned interatomic potential that was used for the structure search.

A powder pattern is how a laboratory would recognise the phase. The lines' places follow from the cell by Bragg's law, λ = 2d sin θ, and their strengths from the structure factor F = Σ f·exp(−2π² g·U·g)·exp(2πi g·r), summed over the atoms. Here g is the reciprocal vector of length 1/d, r an atom's place, U its tensor of mean square displacements, and f its scattering strength. For X-rays f starts at the atomic number and falls with sin θ/λ, and for neutrons it's a fixed length, which doesn't grow with the atomic number. Both come from standard tables for neutral, natural atoms. The wavelength is set to λ = 1.5406 Å (copper Kα₁) throughout.

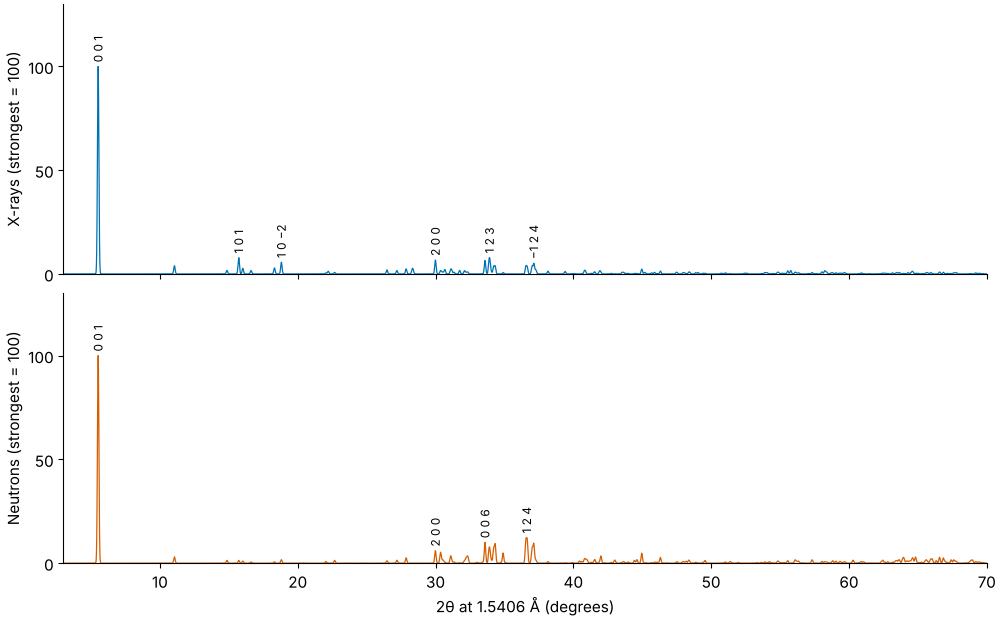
The calculated powder pattern of S4, for X-rays (top) and neutrons (bottom). Lines are given a full width of 0.12°, and some strong peaks are labelled, in the conventional cell of S4, by the reflection that adds the most at their top.

### Polymorph S4

DFT's static cell, in P1, has a = 5.957, b = 6.588 and c = 16.080 Å, with α = 84.4°, β = 88.4° and γ = 90.0°. No thermal expansion could be calculated for it, so that cell is used, and a warm sample's lines would shift.

Its harmonic phonons in the learned potential aren't all real as interpolated, so no thermal factors are applied, and the lines at high angles are too strong.

#### The strongest X-ray line, worked through

For 0 0 1, d = 15.9951 Å, so 2θ = 5.52° and sin θ/λ = 0.0313 per Å. Each element's sum is over its atoms in the calculated cell of 56, and holds their phases.

| Element | f (electrons) | Sum, real part | Imaginary part |
| --- | --- | --- | --- |
| H | 0.98 | −3.220 | −6.316 |
| Sc | 20.64 | −3.845 | 4.388 |
| Sb | 50.56 | 0.673 | 1.984 |

Adding f times each sum gives |F| = 190.9 electrons. The line's strength is |F|² times the number of equivalent reflections, 2, times the Lorentz and polarisation factor (1 + cos²2θ)/(sin²θ·cos θ) = 859.4. Neutrons have the same form without the factor 1 + cos²2θ.

#### Lines

From 2θ = 3.1° to 70°, 73 distinct reflections reach 1% of the strongest for X-rays or for neutrons. Reflections that overlap are listed apart.

| h k l | d (Å) | 2θ (°) | Equivalents | X-ray F (electrons) | X-ray strength (strongest = 100) | Neutron F (fm) | Neutron strength (strongest = 100) |
| --- | --- | --- | --- | --- | --- | --- | --- |
| 0 0 1 | 15.9951 | 5.52 | 2 | 190.9 | 100.0 | 94.0 | 100.0 |
| 0 0 2 | 7.9975 | 11.05 | 2 | 76.4 | 4.0 | 32.7 | 3.0 |
| 1 0 0 | 5.9543 | 14.87 | 2 | 67.4 | 1.7 | 29.1 | 1.3 |
| 1 0 1 | 5.6324 | 15.72 | 2 | 153.8 | 7.8 | 30.6 | 1.3 |
| 1 0 −1 | 5.5295 | 16.02 | 2 | 91.9 | 2.7 | 26.9 | 1.0 |
| 0 0 3 | 5.3317 | 16.61 | 2 | 74.7 | 1.7 | 20.9 | 0.6 |
| 1 0 2 | 4.8418 | 18.31 | 2 | 109.8 | 2.9 | 23.9 | 0.6 |
| 1 0 −2 | 4.7128 | 18.81 | 2 | 157.1 | 5.7 | 40.8 | 1.7 |
| 0 0 4 | 3.9988 | 22.21 | 2 | 89.2 | 1.3 | 7.6 | 0.0 |
| 1 0 −3 | 3.9176 | 22.68 | 2 | 68.9 | 0.7 | 44.0 | 1.3 |
| 1 0 4 | 3.3638 | 26.48 | 2 | 131.0 | 1.9 | 47.1 | 1.1 |
| 0 0 5 | 3.1990 | 27.87 | 2 | 155.8 | 2.5 | 74.1 | 2.6 |
| 0 2 −1 | 3.1507 | 28.30 | 2 | 131.8 | 1.7 | 8.4 | 0.0 |
| 0 2 2 | 3.1435 | 28.37 | 2 | 131.6 | 1.7 | 6.6 | 0.0 |
| 2 0 0 | 2.9772 | 29.99 | 2 | 278.5 | 6.7 | 121.8 | 6.0 |
| 2 0 1 | 2.9419 | 30.36 | 2 | 132.1 | 1.5 | 112.1 | 5.0 |
| 0 2 −2 | 2.9333 | 30.45 | 2 | 94.7 | 0.7 | 56.3 | 1.2 |
| 0 2 3 | 2.9237 | 30.55 | 2 | 91.0 | 0.7 | 57.8 | 1.3 |
| 2 0 −1 | 2.9122 | 30.68 | 2 | 160.8 | 2.1 | 30.7 | 0.4 |
| 1 2 1 | 2.8743 | 31.09 | 2 | 98.5 | 0.8 | 69.6 | 1.8 |
| 1 −2 0 | 2.8739 | 31.09 | 2 | 101.3 | 0.8 | 56.9 | 1.2 |
| 2 0 2 | 2.8162 | 31.75 | 2 | 150.4 | 1.7 | 21.9 | 0.2 |
| 1 0 −5 | 2.7855 | 32.11 | 2 | 141.4 | 1.5 | 54.5 | 1.1 |
| 1 2 −1 | 2.7764 | 32.22 | 2 | 85.3 | 0.5 | 76.5 | 2.1 |
| −1 2 2 | 2.7694 | 32.30 | 2 | 83.7 | 0.5 | 66.4 | 1.6 |
| 2 0 −2 | 2.7648 | 32.35 | 2 | 89.7 | 0.6 | 79.9 | 2.2 |
| 0 0 6 | 2.6658 | 33.59 | 2 | 305.9 | 6.3 | 170.0 | 9.5 |
| 1 −2 2 | 2.6440 | 33.88 | 2 | 270.0 | 4.8 | 127.8 | 5.3 |
| 1 2 3 | 2.6388 | 33.95 | 2 | 278.1 | 5.1 | 119.1 | 4.6 |
| 2 0 3 | 2.6311 | 34.05 | 2 | 105.9 | 0.7 | 61.3 | 1.2 |
| 1 2 −2 | 2.6189 | 34.21 | 2 | 233.3 | 3.5 | 146.0 | 6.8 |
| −1 2 3 | 2.6103 | 34.33 | 2 | 236.9 | 3.6 | 167.4 | 8.8 |
| 2 0 −3 | 2.5688 | 34.90 | 2 | 104.8 | 0.7 | 126.5 | 4.9 |
| 1 −2 3 | 2.4563 | 36.55 | 2 | 246.0 | 3.4 | 185.6 | 9.7 |
| 1 2 4 | 2.4498 | 36.65 | 2 | 236.8 | 3.1 | 190.6 | 10.1 |
| 1 2 −3 | 2.4275 | 37.00 | 2 | 256.2 | 3.6 | 156.3 | 6.7 |
| 2 0 4 | 2.4209 | 37.11 | 2 | 69.0 | 0.3 | 122.0 | 4.1 |
| 0 2 −4 | 2.4208 | 37.11 | 2 | 166.4 | 1.5 | 63.4 | 1.1 |
| −1 2 4 | 2.4185 | 37.14 | 2 | 253.6 | 3.5 | 131.2 | 4.7 |
| 0 2 5 | 2.4111 | 37.26 | 2 | 168.3 | 1.5 | 68.8 | 1.3 |
| 2 0 −4 | 2.3564 | 38.16 | 2 | 161.7 | 1.3 | 51.7 | 0.7 |
| 0 0 7 | 2.2850 | 39.40 | 2 | 158.2 | 1.2 | 24.3 | 0.1 |
| 2 0 5 | 2.2107 | 40.78 | 2 | 151.1 | 1.0 | 76.8 | 1.4 |
| 2 2 0 | 2.2017 | 40.96 | 2 | 34.6 | 0.1 | 73.3 | 1.2 |
| 2 2 2 | 2.1716 | 41.55 | 2 | 107.4 | 0.5 | 73.0 | 1.2 |
| 2 0 −5 | 2.1494 | 42.00 | 2 | 114.6 | 0.5 | 123.1 | 3.3 |
| 1 2 −5 | 2.0373 | 44.43 | 2 | 87.2 | 0.3 | 81.2 | 1.3 |
| −1 2 6 | 2.0294 | 44.61 | 2 | 85.7 | 0.3 | 90.6 | 1.6 |
| 2 0 6 | 2.0144 | 44.96 | 2 | 255.6 | 2.3 | 155.7 | 4.7 |
| 2 0 −6 | 1.9588 | 46.31 | 2 | 205.7 | 1.4 | 121.0 | 2.7 |
| 2 0 7 | 1.8378 | 49.56 | 2 | 108.7 | 0.3 | 88.2 | 1.3 |
| 0 4 1 | 1.6469 | 55.77 | 2 | 275.5 | 1.6 | 14.9 | 0.0 |
| 1 2 −8 | 1.5686 | 58.82 | 2 | 162.7 | 0.5 | 94.5 | 1.1 |
| 1 0 −10 | 1.5340 | 60.29 | 2 | 38.2 | 0.0 | 108.0 | 1.4 |
| 4 0 1 | 1.4860 | 62.44 | 2 | 133.4 | 0.3 | 108.2 | 1.3 |
| 1 −2 9 | 1.4646 | 63.46 | 2 | 203.2 | 0.7 | 97.5 | 1.1 |
| 0 4 6 | 1.4619 | 63.60 | 2 | 117.5 | 0.2 | 98.4 | 1.1 |
| 1 2 10 | 1.4604 | 63.67 | 2 | 197.4 | 0.6 | 97.8 | 1.1 |
| 4 0 −2 | 1.4561 | 63.88 | 2 | 62.4 | 0.1 | 122.5 | 1.7 |
| 0 0 11 | 1.4541 | 63.98 | 2 | 93.9 | 0.1 | 122.3 | 1.6 |
| 2 4 1 | 1.4417 | 64.59 | 2 | 204.1 | 0.7 | 117.6 | 1.5 |
| −2 4 1 | 1.4405 | 64.65 | 2 | 208.5 | 0.7 | 110.3 | 1.3 |
| 2 4 2 | 1.4372 | 64.82 | 2 | 90.7 | 0.1 | 115.0 | 1.4 |
| 2 −4 0 | 1.4369 | 64.83 | 2 | 96.7 | 0.1 | 118.6 | 1.5 |
| 1 0 11 | 1.4218 | 65.61 | 2 | 88.7 | 0.1 | 101.5 | 1.1 |
| −2 4 3 | 1.4135 | 66.04 | 2 | 65.4 | 0.1 | 107.9 | 1.2 |
| 4 0 4 | 1.4081 | 66.33 | 2 | 59.8 | 0.1 | 106.6 | 1.2 |
| 0 4 −5 | 1.4036 | 66.57 | 2 | 232.2 | 0.8 | 158.6 | 2.6 |
| 0 4 7 | 1.3986 | 66.84 | 2 | 232.9 | 0.8 | 152.1 | 2.4 |
| 2 4 −2 | 1.3882 | 67.41 | 2 | 82.1 | 0.1 | 124.3 | 1.6 |
| −2 4 4 | 1.3847 | 67.60 | 2 | 84.4 | 0.1 | 99.2 | 1.0 |
| 2 −4 3 | 1.3628 | 68.84 | 2 | 58.0 | 0.0 | 105.3 | 1.1 |
| 2 4 5 | 1.3606 | 68.96 | 2 | 49.2 | 0.0 | 120.9 | 1.4 |

### Limits

Texture, absorption, anomalous scattering and diffuse scattering are left out. The peaks' angles have no error bar, since the learned potential's relaxed structure is too far from DFT's for their lines to be compared. No thermal factors or expansion could be calculated for S4, since too many of its interpolated phonons in the learned potential are imaginary. Ordinary hydrogen gives neutrons a large incoherent background, and the deuteride's strengths would differ.

## Optical properties of Sc5Sb2H21 in polymorph S4

It is one ordered structure, in space group P1.

#### Set-up

The cell has 56 atoms, and these vectors in Å, which fix the axes x, y and z and all fractional coordinates: a₁ = (5.9566, 0.0020, -0.0294); a₂ = (0.0033, 6.5877, -0.0059); a₃ = (0.5306, 1.5969, 15.9912). The ground state is that of r²SCAN+rVV10 in VASP, at 600 eV on a 6×5×2 mesh, with 212 valence electrons.

```
       N       E                     dE             d eps       ncg     rms          rms(c)
DAV:   1    -0.401571415601E+03   -0.40157E+03   -0.80509E+00 19720   0.394E+01    0.274E+00
DAV:   2    -0.401125616310E+03    0.44580E+00   -0.42699E+00 19488   0.209E+01    0.209E+00
DAV:   3    -0.400947740212E+03    0.17788E+00   -0.91636E-01 20224   0.180E+01    0.754E-01
DAV:   4    -0.400955637547E+03   -0.78973E-02   -0.31453E-01 20128   0.530E+00    0.489E-01
DAV:   5    -0.400953558753E+03    0.20788E-02   -0.64984E-02 20202   0.369E+00    0.269E-01
DAV:   6    -0.400954484786E+03   -0.92603E-03   -0.13801E-02 20224   0.193E+00    0.138E-01
DAV:   7    -0.400954338728E+03    0.14606E-03   -0.53224E-03 19744   0.709E-01    0.608E-02
DAV:   8    -0.400954365848E+03   -0.27119E-04   -0.19766E-03 17216   0.517E-01    0.431E-02
DAV:   9    -0.400954365553E+03    0.29455E-06   -0.54370E-04 17296   0.199E-01    0.173E-02
DAV:  10    -0.400954362411E+03    0.31423E-05   -0.18372E-04 13032   0.135E-01    0.769E-03
DAV:  11    -0.400954372266E+03   -0.98557E-05   -0.72117E-05 11584   0.991E-02
   1 F= -.40095437E+03 E0= -.40093390E+03  d E =-.409425E-01
```

Its density was then held while many empty bands were found on other meshes. ε₂ is the sum of the squared dipoles of all the vertical transitions at each energy, broadened by Gaussians of 0.2 eV, and ε₁ follows from it by the Kramers–Kronig relation. This treats electrons and holes as independent, so it has no excitons, no local fields and no transitions that need a phonon. These are the optical run's main settings.

```
ENCUT = 600
NBANDS = 289
ISMEAR = 0
SIGMA = 0.2
METAGGA = R2SCAN
LUSE_VDW = True
BPARAM = 11.95
CPARAM = 0.0093
ICHARG = 11
LOPTICS = True
OMEGAMAX = 120
NEDOS = 12001
CSHIFT = 0.01
```

#### Convergence

Bands cross the Fermi level, so there is no gap, and the free electrons screen light with a plasma energy ωp, which their velocities at the Fermi level set. The run has no spin. Magnetic order or a larger cell, which it doesn't allow, could open a gap. A run is complete up to its top band's lowest level, measured from the Fermi level, and VASP rounds the number of bands up to suit its processors.

On the 5×5×2 mesh VASP gives this tensor of ωp², in eV²:

```
 plasma frequency squared (from intraband transitions)
       1.867       0.019      -0.009
       0.019      33.456      -0.030
      -0.009      -0.030       0.000
```

On the 6×5×2 mesh VASP gives this tensor of ωp², in eV²:

```
 plasma frequency squared (from intraband transitions)
       1.383       0.033      -0.007
       0.033      33.469      -0.030
      -0.007      -0.030       0.000
```

On the 6×6×3 mesh VASP gives this tensor of ωp², in eV²:

```
 plasma frequency squared (from intraband transitions)
       1.382       0.002      -0.007
       0.002       2.703      -0.002
      -0.007      -0.002       0.000
```

| Mesh | Distinct points | Bands | Complete to (eV) | ωp² along x (eV²) | Along y | Along z |
| --- | --- | --- | --- | --- | --- | --- |
| 5×5×2 | 26 | 304 | 21.12 | 1.87 | 33.46 | 0.00 |
| 6×5×2 | 32 | 304 | 21.11 | 1.38 | 33.47 | 0.00 |
| 6×6×3 | 56 | 304 | 21.07 | 1.38 | 2.70 | 0.00 |

A metal's sums are rough, so the meshes are averaged. The free electrons add −ωp² / (ω (ω + iγ)) to the tensor, with an assumed damping γ of 0.1 eV. VASP's mean ωp² is 8.251 eV², whose root is 2.87 eV. That is rough, and its filling is smeared by 0.2 eV. The calculation of the carriers, which interpolates the bands to a far denser mesh, gave principal plasma energies of under 0.01, 1.190 and 3.966 eV. Those are used from here on, along their own axes: under 0.01 eV along (0.00, 0.00, 1.00), 1.190 eV along (1.00, 0.00, 0.00) and 3.966 eV along (0.00, 1.00, 0.00).

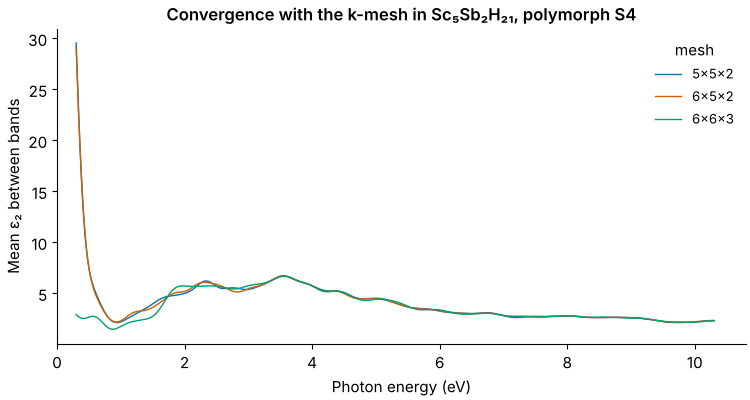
The mean ε₂ of transitions between bands on each k-mesh, as calculated, with no shift and no further smoothing.

#### The spectrum

 These are rows of VASP's imaginary part, every 0.1 eV and then every 0.5, on the 6×6×3 mesh, which has only the transitions between bands.

```
  frequency dependent IMAGINARY DIELECTRIC FUNCTION (independent particle, no local field effects) density-density
     E(ev)      X         Y         Z
    0.100000    0.733692    7.231223    0.284964
    0.200000    0.960157    8.674295    0.859665
    0.300000    0.754954    6.044608    1.988682
    0.400000    0.562126    3.392844    3.683934
    0.500000    0.599985    2.046988    5.374306
    0.600000    0.727733    1.566730    5.848384
    0.700000    0.805065    1.391954    4.522324
    0.800000    0.964183    1.318283    2.653143
    0.900000    1.343262    1.418662    1.738200
    1.000000    1.761158    1.782757    1.752898
    1.100000    1.956067    2.374401    1.897385
    1.200000    2.000808    2.999566    1.790587
    1.300000    2.199597    3.381414    1.527582
    1.400000    2.672207    3.452188    1.328570
    1.500000    3.358829    3.504007    1.407147
    1.600000    4.293674    3.982081    1.898674
    1.700000    5.419237    4.918299    2.737202
    1.800000    6.381860    5.736363    3.608055
    1.900000    6.770557    6.057957    4.199555
    2.000000    6.573790    6.142095    4.475737
    2.100000    6.373633    6.197037    4.495396
    2.200000    6.606910    6.152164    4.309360
    2.300000    6.926370    6.150755    4.089484
    2.400000    6.863820    6.355801    4.002517
    2.500000    6.571539    6.489221    4.053675
    2.600000    6.452672    6.198180    4.145092
    2.700000    6.585595    5.590145    4.244220
    2.800000    6.792023    5.155064    4.398264
    2.900000    6.871413    5.235299    4.634313
    3.000000    6.632727    5.683388    4.970095
    3.100000    5.978205    6.100427    5.527824
    3.200000    5.156556    6.260292    6.430838
    3.300000    4.606948    6.250411    7.500318
    3.400000    4.468579    6.250273    8.434218
    3.500000    4.586745    6.323696    8.985935
    3.600000    4.841847    6.419826    8.755315
    3.700000    5.172820    6.479008    7.724511
    3.800000    5.453669    6.547627    6.604410
    3.900000    5.498682    6.598276    5.909314
    4.000000    5.277918    6.454371    5.526643
    4.100000    5.035776    6.091486    5.271775
    4.200000    4.920779    5.702735    5.214906
    4.300000    4.825840    5.448252    5.434569
    4.400000    4.683293    5.292141    5.693961
    4.500000    4.504524    5.068739    5.684202
    4.600000    4.254140    4.686859    5.462187
    4.700000    3.960260    4.263894    5.265142
    4.800000    3.765951    4.011279    5.189584
    4.900000    3.734521    4.012623    5.257775
    5.000000    3.766214    4.141306    5.397248
    5.100000    3.760086    4.215646    5.389046
    5.200000    3.734689    4.197852    5.143415
    5.300000    3.720373    4.110845    4.802591
    5.400000    3.640376    3.904373    4.483659
    5.500000    3.450877    3.603278    4.169964
    5.600000    3.248344    3.371267    3.893545
    5.700000    3.121723    3.282485    3.786409
    5.800000    3.072589    3.270586    3.860620
    5.900000    3.075922    3.273473    3.934516
    6.000000    3.086340    3.254199    3.813558
    6.100000    3.065549    3.189600    3.502233
    6.200000    3.037447    3.088760    3.176978
    6.300000    3.063754    3.001757    2.929152
    6.400000    3.178663    2.982709    2.726110
    6.500000    3.327999    3.029941    2.586715
    6.600000    3.400847    3.097926    2.575548
    6.700000    3.377363    3.133585    2.670641
    6.800000    3.310442    3.075452    2.760403
    6.900000    3.208793    2.914614    2.761597
    7.000000    3.099907    2.748384    2.675906
    7.100000    3.071874    2.668275    2.560353
    7.200000    3.167170    2.634384    2.483574
    7.300000    3.315973    2.542250    2.458383
    7.400000    3.416210    2.375007    2.442209
    7.500000    3.466800    2.211215    2.417929
    7.600000    3.552020    2.114925    2.405897
    7.700000    3.657875    2.089415    2.415003
    7.800000    3.668149    2.123582    2.449163
    7.900000    3.571691    2.218561    2.515857
    8.000000    3.465465    2.314900    2.593149
    8.100000    3.398417    2.292202    2.638531
    8.200000    3.371135    2.134454    2.632769
    8.300000    3.410560    1.963779    2.591317
    8.400000    3.522475    1.874300    2.548836
    8.500000    3.621950    1.857101    2.528618
    8.600000    3.621864    1.867605    2.521266
    8.700000    3.546493    1.874225    2.520769
    8.800000    3.463983    1.856736    2.546157
    8.900000    3.388220    1.816657    2.608458
    9.000000    3.314389    1.778581    2.687618
    9.100000    3.238075    1.751253    2.749386
    9.200000    3.122600    1.716304    2.778876
    9.300000    2.943754    1.663628    2.773199
    9.400000    2.739867    1.613048    2.721769
    9.500000    2.578573    1.593655    2.637552
    9.600000    2.489632    1.610226    2.566396
    9.700000    2.436335    1.638413    2.530144
    9.800000    2.383994    1.651043    2.510344
    9.900000    2.365278    1.639303    2.494516
   10.000000    2.422366    1.630348    2.491582
   10.100000    2.531476    1.676916    2.494673
   10.200000    2.621243    1.794258    2.465843
   10.300000    2.645262    1.929472    2.383164
   10.500000    2.631738    2.026796    2.169699
   11.000000    2.440879    2.085516    2.067112
   11.500000    2.029910    1.806583    1.959899
   12.000000    1.908281    1.800444    1.696745
   12.500000    1.603301    1.532489    1.508689
   13.000000    1.237130    1.320445    1.332354
   13.500000    1.114076    1.210111    1.138971
   14.000000    1.061580    1.156908    0.993250
   14.500000    0.816783    1.041288    0.905774
   15.000000    0.690180    0.838975    0.812638
   15.500000    0.603220    0.705027    0.737964
   16.000000    0.518423    0.599302    0.643834
   16.500000    0.452869    0.478385    0.542672
   17.000000    0.401416    0.413112    0.466749
   17.500000    0.340965    0.346427    0.410359
   18.000000    0.296984    0.322888    0.363297
   18.500000    0.274439    0.287416    0.328447
   19.000000    0.244490    0.268982    0.290669
   19.500000    0.232680    0.256408    0.265931
   20.000000    0.222560    0.236875    0.247726
   20.500000    0.207756    0.221464    0.230055
   21.000000    0.190900    0.207089    0.212878
```

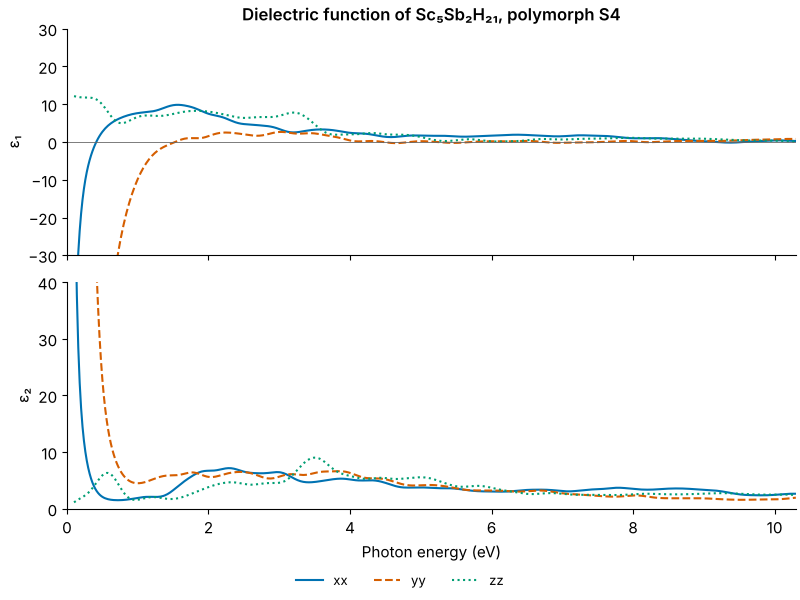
The real (top) and imaginary (bottom) diagonal parts of the dielectric tensor from independent transitions in r²SCAN+rVV10, with the free electrons' term. It is drawn from 0.1 eV, with the scales cut.

The table gives the tensor that results, in the axes above, each value as a mean over 0.02 eV. The complex index is n + ik = √ε, the absorption coefficient is α = 4πk/λ, and the reflectance face on is |(√ε − 1)/(√ε + 1)|². In the table n, k and α are those of the mean of the tensor's diagonal, and R is the mean over its three principal polarisations.

| Energy (eV) | ε₁ xx | ε₁ yy | ε₁ zz | ε₂ xx | ε₂ yy | ε₂ zz | n | k | α (1/µm) | R (%) |
| --- | --- | --- | --- | --- | --- | --- | --- | --- | --- | --- |
| 0.2 | -18.94 | -289.31 | 11.81 | 17.76 | 243.53 | 1.91 | 4.082 | 10.746 | 21.78 | 66.5 |
| 0.3 | -6.30 | -171.72 | 11.75 | 7.24 | 108.67 | 2.80 | 2.518 | 7.859 | 23.90 | 61.5 |
| 0.4 | -0.59 | -111.52 | 11.41 | 3.53 | 48.70 | 4.30 | 1.570 | 6.003 | 24.34 | 51.6 |
| 0.5 | 2.67 | -71.72 | 9.91 | 2.10 | 22.89 | 5.89 | 1.124 | 4.580 | 23.21 | 45.4 |
| 0.6 | 4.62 | -47.13 | 7.41 | 1.63 | 12.72 | 6.24 | 0.965 | 3.554 | 21.61 | 45.7 |
| 0.7 | 5.84 | -31.98 | 5.40 | 1.51 | 8.16 | 4.85 | 0.874 | 2.770 | 19.66 | 44.8 |
| 0.8 | 6.67 | -21.95 | 5.02 | 1.55 | 5.85 | 2.89 | 0.844 | 2.032 | 16.48 | 43.0 |
| 0.9 | 7.26 | -14.90 | 5.80 | 1.70 | 4.79 | 1.74 | 1.048 | 1.308 | 11.93 | 42.2 |
| 1.0 | 7.64 | -9.84 | 6.63 | 1.91 | 4.50 | 1.58 | 1.504 | 0.886 | 8.98 | 40.6 |
| 1.1 | 7.85 | -6.21 | 7.00 | 2.08 | 4.68 | 1.86 | 1.864 | 0.771 | 8.59 | 37.1 |
| 1.2 | 8.08 | -3.70 | 6.97 | 2.10 | 5.12 | 2.05 | 2.081 | 0.742 | 9.03 | 32.6 |
| 1.3 | 8.54 | -2.07 | 6.89 | 2.10 | 5.57 | 1.97 | 2.230 | 0.721 | 9.49 | 29.6 |
| 1.4 | 9.22 | -1.03 | 7.05 | 2.45 | 5.84 | 1.77 | 2.362 | 0.709 | 10.06 | 28.5 |
| 1.5 | 9.74 | -0.22 | 7.42 | 3.26 | 5.89 | 1.72 | 2.486 | 0.729 | 11.09 | 28.2 |
| 1.6 | 9.81 | 0.54 | 7.83 | 4.28 | 6.00 | 1.94 | 2.585 | 0.788 | 12.78 | 28.2 |
| 1.7 | 9.52 | 0.98 | 8.12 | 5.21 | 6.30 | 2.35 | 2.640 | 0.875 | 15.07 | 28.6 |
| 1.8 | 8.99 | 0.98 | 8.23 | 6.01 | 6.38 | 2.84 | 2.644 | 0.960 | 17.51 | 29.1 |
| 1.9 | 8.21 | 1.04 | 8.20 | 6.55 | 6.00 | 3.34 | 2.616 | 1.013 | 19.50 | 28.9 |
| 2.0 | 7.47 | 1.54 | 8.03 | 6.70 | 5.62 | 3.82 | 2.599 | 1.035 | 20.99 | 28.0 |
| 2.1 | 7.00 | 2.15 | 7.74 | 6.77 | 5.67 | 4.23 | 2.602 | 1.067 | 22.71 | 27.7 |
| 2.2 | 6.54 | 2.47 | 7.37 | 7.01 | 6.00 | 4.52 | 2.594 | 1.127 | 25.12 | 28.0 |
| 2.3 | 5.81 | 2.46 | 6.94 | 7.16 | 6.31 | 4.66 | 2.546 | 1.188 | 27.68 | 28.2 |
| 2.4 | 5.10 | 2.28 | 6.54 | 6.93 | 6.48 | 4.60 | 2.473 | 1.214 | 29.52 | 28.0 |
| 2.5 | 4.74 | 2.02 | 6.36 | 6.55 | 6.47 | 4.38 | 2.412 | 1.202 | 30.46 | 27.6 |
| 2.6 | 4.59 | 1.75 | 6.45 | 6.33 | 6.27 | 4.24 | 2.378 | 1.180 | 31.10 | 27.3 |
| 2.7 | 4.44 | 1.65 | 6.58 | 6.26 | 5.85 | 4.34 | 2.361 | 1.162 | 31.79 | 26.9 |
| 2.8 | 4.27 | 1.88 | 6.59 | 6.27 | 5.44 | 4.50 | 2.358 | 1.146 | 32.51 | 26.4 |
| 2.9 | 3.99 | 2.35 | 6.62 | 6.40 | 5.35 | 4.53 | 2.372 | 1.144 | 33.64 | 26.2 |
| 3.0 | 3.43 | 2.65 | 6.92 | 6.45 | 5.66 | 4.58 | 2.385 | 1.166 | 35.45 | 26.8 |
| 3.1 | 2.79 | 2.56 | 7.46 | 6.08 | 6.02 | 5.03 | 2.387 | 1.196 | 37.58 | 27.5 |
| 3.2 | 2.53 | 2.28 | 7.78 | 5.40 | 6.09 | 6.10 | 2.388 | 1.228 | 39.82 | 27.8 |
| 3.3 | 2.70 | 2.20 | 7.39 | 4.86 | 5.97 | 7.47 | 2.392 | 1.275 | 42.64 | 27.7 |
| 3.4 | 3.02 | 2.31 | 6.26 | 4.67 | 6.02 | 8.57 | 2.383 | 1.347 | 46.42 | 28.0 |
| 3.5 | 3.25 | 2.26 | 4.69 | 4.72 | 6.30 | 9.02 | 2.334 | 1.431 | 50.77 | 28.7 |
| 3.6 | 3.32 | 1.97 | 3.13 | 4.90 | 6.53 | 8.64 | 2.243 | 1.491 | 54.40 | 29.3 |
| 3.7 | 3.24 | 1.64 | 2.16 | 5.10 | 6.59 | 7.65 | 2.145 | 1.502 | 56.33 | 29.4 |
| 3.8 | 3.02 | 1.31 | 1.92 | 5.26 | 6.62 | 6.69 | 2.075 | 1.491 | 57.44 | 29.1 |
| 3.9 | 2.70 | 0.87 | 1.98 | 5.30 | 6.60 | 6.12 | 2.017 | 1.489 | 58.84 | 28.9 |
| 4.0 | 2.42 | 0.40 | 2.02 | 5.17 | 6.32 | 5.78 | 1.948 | 1.477 | 59.90 | 28.6 |
| 4.1 | 2.30 | 0.16 | 2.06 | 5.01 | 5.85 | 5.48 | 1.891 | 1.440 | 59.83 | 27.9 |
| 4.2 | 2.21 | 0.19 | 2.22 | 4.99 | 5.48 | 5.28 | 1.873 | 1.402 | 59.68 | 27.2 |
| 4.3 | 1.98 | 0.26 | 2.35 | 5.02 | 5.36 | 5.32 | 1.869 | 1.400 | 61.01 | 27.2 |
| 4.4 | 1.64 | 0.16 | 2.26 | 4.89 | 5.34 | 5.45 | 1.837 | 1.423 | 63.44 | 27.5 |
| 4.5 | 1.36 | -0.09 | 2.04 | 4.57 | 5.20 | 5.41 | 1.772 | 1.427 | 65.09 | 27.6 |
| 4.6 | 1.29 | -0.28 | 1.95 | 4.15 | 4.86 | 5.28 | 1.711 | 1.392 | 64.92 | 26.9 |
| 4.7 | 1.44 | -0.27 | 1.96 | 3.84 | 4.46 | 5.26 | 1.685 | 1.342 | 63.91 | 25.9 |
| 4.8 | 1.63 | -0.09 | 1.87 | 3.73 | 4.18 | 5.38 | 1.690 | 1.311 | 63.77 | 25.1 |
| 4.9 | 1.72 | 0.11 | 1.65 | 3.76 | 4.10 | 5.49 | 1.697 | 1.311 | 65.11 | 24.9 |
| 5.0 | 1.69 | 0.20 | 1.31 | 3.77 | 4.14 | 5.55 | 1.685 | 1.331 | 67.47 | 25.2 |
| 5.1 | 1.64 | 0.15 | 0.87 | 3.71 | 4.19 | 5.45 | 1.647 | 1.351 | 69.84 | 25.6 |
| 5.2 | 1.64 | 0.02 | 0.48 | 3.64 | 4.16 | 5.14 | 1.594 | 1.353 | 71.28 | 25.7 |
| 5.3 | 1.64 | -0.11 | 0.27 | 3.62 | 4.04 | 4.70 | 1.542 | 1.334 | 71.68 | 25.6 |
| 5.4 | 1.57 | -0.22 | 0.28 | 3.61 | 3.85 | 4.27 | 1.499 | 1.304 | 71.39 | 25.1 |
| 5.5 | 1.46 | -0.24 | 0.44 | 3.54 | 3.60 | 3.97 | 1.466 | 1.263 | 70.42 | 24.3 |
| 5.6 | 1.40 | -0.15 | 0.64 | 3.38 | 3.38 | 3.87 | 1.454 | 1.219 | 69.18 | 23.1 |
| 5.7 | 1.43 | -0.01 | 0.71 | 3.21 | 3.26 | 3.96 | 1.459 | 1.191 | 68.84 | 22.3 |
| 5.8 | 1.52 | 0.09 | 0.57 | 3.10 | 3.22 | 4.04 | 1.459 | 1.184 | 69.59 | 22.1 |
| 5.9 | 1.61 | 0.15 | 0.33 | 3.06 | 3.21 | 3.95 | 1.445 | 1.179 | 70.48 | 22.1 |
| 6.0 | 1.67 | 0.18 | 0.16 | 3.04 | 3.21 | 3.70 | 1.424 | 1.165 | 70.84 | 21.9 |
| 6.1 | 1.74 | 0.17 | 0.11 | 3.01 | 3.20 | 3.42 | 1.406 | 1.142 | 70.61 | 21.6 |
| 6.2 | 1.83 | 0.14 | 0.15 | 3.02 | 3.14 | 3.19 | 1.397 | 1.116 | 70.11 | 21.1 |
| 6.3 | 1.91 | 0.17 | 0.20 | 3.10 | 3.05 | 3.00 | 1.397 | 1.093 | 69.77 | 20.7 |
| 6.4 | 1.91 | 0.24 | 0.28 | 3.22 | 3.03 | 2.80 | 1.402 | 1.075 | 69.72 | 20.2 |
| 6.5 | 1.85 | 0.29 | 0.45 | 3.32 | 3.09 | 2.62 | 1.413 | 1.065 | 70.16 | 19.6 |
| 6.6 | 1.76 | 0.22 | 0.66 | 3.36 | 3.19 | 2.59 | 1.423 | 1.070 | 71.56 | 19.5 |
| 6.7 | 1.66 | 0.06 | 0.78 | 3.37 | 3.21 | 2.68 | 1.419 | 1.087 | 73.80 | 20.0 |
| 6.8 | 1.56 | -0.12 | 0.76 | 3.33 | 3.11 | 2.75 | 1.394 | 1.100 | 75.80 | 20.5 |
| 6.9 | 1.49 | -0.22 | 0.69 | 3.24 | 2.92 | 2.73 | 1.358 | 1.092 | 76.34 | 20.5 |
| 7.0 | 1.51 | -0.22 | 0.65 | 3.11 | 2.73 | 2.64 | 1.332 | 1.061 | 75.29 | 20.0 |
| 7.1 | 1.63 | -0.16 | 0.69 | 3.07 | 2.61 | 2.53 | 1.331 | 1.027 | 73.87 | 19.2 |
| 7.2 | 1.74 | -0.13 | 0.77 | 3.15 | 2.53 | 2.46 | 1.346 | 1.008 | 73.54 | 18.8 |
| 7.3 | 1.76 | -0.11 | 0.84 | 3.29 | 2.45 | 2.45 | 1.357 | 1.006 | 74.46 | 18.7 |
| 7.4 | 1.69 | -0.09 | 0.88 | 3.39 | 2.36 | 2.45 | 1.356 | 1.008 | 75.57 | 18.7 |
| 7.5 | 1.63 | -0.05 | 0.90 | 3.44 | 2.26 | 2.44 | 1.354 | 1.003 | 76.21 | 18.5 |
| 7.6 | 1.59 | 0.03 | 0.93 | 3.53 | 2.18 | 2.43 | 1.359 | 0.998 | 76.88 | 18.2 |
| 7.7 | 1.48 | 0.12 | 0.98 | 3.65 | 2.14 | 2.41 | 1.364 | 1.002 | 78.17 | 18.0 |
| 7.8 | 1.27 | 0.23 | 1.04 | 3.70 | 2.15 | 2.42 | 1.365 | 1.010 | 79.87 | 17.9 |
| 7.9 | 1.07 | 0.28 | 1.09 | 3.63 | 2.24 | 2.47 | 1.362 | 1.021 | 81.75 | 18.0 |
| 8.0 | 0.98 | 0.20 | 1.10 | 3.50 | 2.34 | 2.56 | 1.352 | 1.034 | 83.88 | 18.5 |
| 8.1 | 0.97 | 0.04 | 1.05 | 3.40 | 2.31 | 2.63 | 1.332 | 1.044 | 85.69 | 19.0 |
| 8.2 | 1.00 | -0.06 | 0.97 | 3.36 | 2.15 | 2.65 | 1.309 | 1.039 | 86.33 | 19.2 |
| 8.3 | 1.02 | -0.02 | 0.90 | 3.39 | 1.98 | 2.62 | 1.298 | 1.026 | 86.30 | 18.9 |
| 8.4 | 0.98 | 0.08 | 0.87 | 3.47 | 1.88 | 2.58 | 1.297 | 1.019 | 86.73 | 18.5 |
| 8.5 | 0.88 | 0.17 | 0.88 | 3.55 | 1.85 | 2.55 | 1.297 | 1.020 | 87.89 | 18.3 |
| 8.6 | 0.73 | 0.23 | 0.89 | 3.58 | 1.85 | 2.54 | 1.293 | 1.027 | 89.48 | 18.2 |
| 8.7 | 0.58 | 0.26 | 0.90 | 3.57 | 1.86 | 2.54 | 1.285 | 1.034 | 91.21 | 18.4 |
| 8.8 | 0.43 | 0.27 | 0.91 | 3.51 | 1.86 | 2.57 | 1.272 | 1.041 | 92.83 | 18.6 |
| 8.9 | 0.31 | 0.26 | 0.91 | 3.42 | 1.85 | 2.62 | 1.259 | 1.045 | 94.29 | 18.8 |
| 9.0 | 0.21 | 0.25 | 0.86 | 3.34 | 1.83 | 2.68 | 1.244 | 1.052 | 95.94 | 19.0 |
| 9.1 | 0.10 | 0.24 | 0.79 | 3.27 | 1.78 | 2.72 | 1.224 | 1.059 | 97.65 | 19.4 |
| 9.2 | -0.04 | 0.25 | 0.71 | 3.15 | 1.71 | 2.74 | 1.196 | 1.060 | 98.84 | 19.5 |
| 9.3 | -0.15 | 0.30 | 0.61 | 2.97 | 1.65 | 2.75 | 1.166 | 1.051 | 99.11 | 19.5 |
| 9.4 | -0.17 | 0.36 | 0.51 | 2.74 | 1.60 | 2.71 | 1.140 | 1.031 | 98.24 | 19.1 |
| 9.5 | -0.09 | 0.43 | 0.44 | 2.54 | 1.58 | 2.65 | 1.125 | 1.002 | 96.49 | 18.4 |
| 9.6 | 0.04 | 0.51 | 0.40 | 2.43 | 1.58 | 2.57 | 1.125 | 0.975 | 94.86 | 17.5 |
| 9.7 | 0.15 | 0.57 | 0.39 | 2.39 | 1.61 | 2.52 | 1.134 | 0.958 | 94.15 | 16.9 |
| 9.8 | 0.24 | 0.60 | 0.38 | 2.37 | 1.64 | 2.49 | 1.143 | 0.948 | 94.14 | 16.6 |
| 9.9 | 0.33 | 0.62 | 0.37 | 2.38 | 1.66 | 2.48 | 1.154 | 0.942 | 94.50 | 16.3 |
| 10.0 | 0.40 | 0.68 | 0.35 | 2.45 | 1.66 | 2.50 | 1.168 | 0.943 | 95.56 | 16.3 |
| 10.1 | 0.41 | 0.75 | 0.28 | 2.56 | 1.71 | 2.51 | 1.181 | 0.956 | 97.91 | 16.6 |
| 10.2 | 0.34 | 0.81 | 0.17 | 2.63 | 1.82 | 2.49 | 1.182 | 0.979 | 101.25 | 17.3 |
| 10.5 | 0.18 | 0.58 | 0.02 | 2.63 | 2.09 | 2.17 | 1.133 | 1.012 | 107.71 | 18.8 |
| 11.0 | -0.35 | 0.39 | 0.12 | 2.44 | 2.01 | 2.09 | 1.056 | 1.032 | 115.05 | 20.2 |
| 11.5 | -0.35 | 0.04 | -0.07 | 2.04 | 1.84 | 1.95 | 0.953 | 1.018 | 118.65 | 21.4 |
| 12.0 | -0.35 | 0.12 | -0.15 | 1.90 | 1.74 | 1.70 | 0.910 | 0.979 | 119.04 | 21.0 |
| 12.5 | -0.58 | -0.15 | -0.14 | 1.59 | 1.56 | 1.52 | 0.804 | 0.967 | 122.57 | 23.3 |
| 13.0 | -0.48 | -0.06 | -0.18 | 1.24 | 1.30 | 1.32 | 0.731 | 0.881 | 116.09 | 22.7 |
| 13.5 | -0.24 | -0.03 | -0.17 | 1.12 | 1.23 | 1.15 | 0.718 | 0.813 | 111.25 | 20.7 |
| 14.0 | -0.35 | -0.10 | -0.06 | 1.06 | 1.18 | 0.98 | 0.676 | 0.793 | 112.55 | 21.5 |
| 14.5 | -0.26 | -0.13 | -0.03 | 0.82 | 1.07 | 0.92 | 0.634 | 0.737 | 108.31 | 21.4 |
| 15.0 | -0.18 | -0.17 | 0.00 | 0.69 | 0.84 | 0.81 | 0.580 | 0.672 | 102.23 | 21.6 |
| 15.5 | -0.07 | -0.06 | 0.04 | 0.60 | 0.69 | 0.74 | 0.568 | 0.595 | 93.54 | 19.5 |
| 16.0 | 0.00 | -0.04 | 0.06 | 0.52 | 0.58 | 0.64 | 0.543 | 0.535 | 86.77 | 18.8 |
| 16.5 | 0.07 | 0.05 | 0.11 | 0.46 | 0.46 | 0.55 | 0.535 | 0.458 | 76.66 | 16.7 |
| 17.0 | 0.14 | 0.14 | 0.17 | 0.39 | 0.40 | 0.46 | 0.545 | 0.386 | 66.43 | 14.1 |
| 17.5 | 0.19 | 0.22 | 0.23 | 0.35 | 0.35 | 0.41 | 0.564 | 0.326 | 57.86 | 11.7 |
| 18.0 | 0.26 | 0.29 | 0.29 | 0.29 | 0.33 | 0.36 | 0.595 | 0.274 | 50.02 | 9.2 |
| 18.5 | 0.32 | 0.34 | 0.33 | 0.28 | 0.30 | 0.33 | 0.625 | 0.243 | 45.50 | 7.4 |
| 19.0 | 0.37 | 0.38 | 0.39 | 0.25 | 0.28 | 0.29 | 0.651 | 0.211 | 40.67 | 6.0 |
| 19.5 | 0.42 | 0.42 | 0.43 | 0.23 | 0.26 | 0.26 | 0.676 | 0.185 | 36.62 | 4.9 |
| 20.0 | 0.47 | 0.46 | 0.47 | 0.22 | 0.24 | 0.25 | 0.702 | 0.167 | 33.88 | 4.0 |
| 20.5 | 0.50 | 0.49 | 0.50 | 0.21 | 0.22 | 0.23 | 0.721 | 0.152 | 31.54 | 3.4 |
| 21.0 | 0.53 | 0.52 | 0.53 | 0.19 | 0.20 | 0.21 | 0.738 | 0.137 | 29.18 | 2.9 |

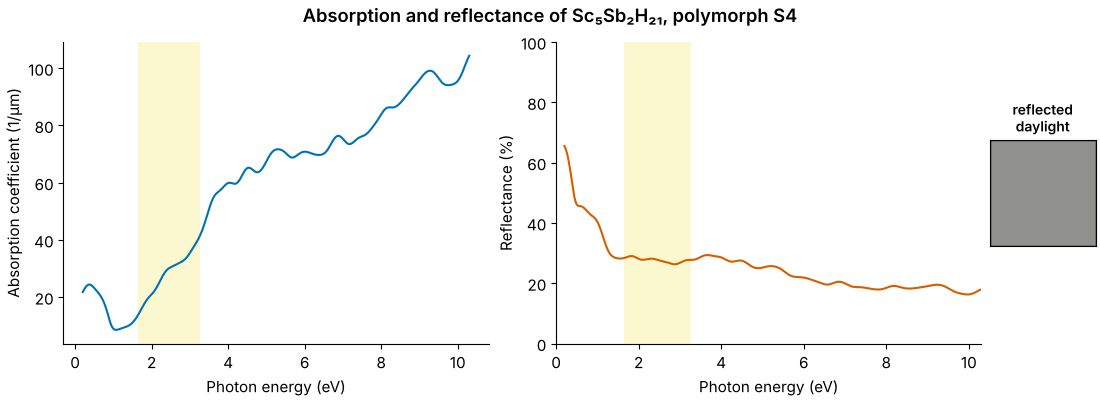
The absorption coefficient of the mean permittivity (left), and the reflectance face on as a mean over polarisations, smoothed by 0.05 eV (middle). Yellow marks the visible range. The square is the colour of reflected daylight.

Reflected daylight has the CIELAB coordinates L* 60, a* -1, b* 2, which is grey.

These are the most prominent peaks of the mean ε₂ between bands below 10 eV, after smoothing by 0.1 eV.

| Energy (eV) | ε₂ |
| --- | --- |
| 3.56 | 6.59 |

#### Energy loss and films

A fast electron loses energy in proportion to −Im(1/ε), which peaks at a plasmon, where ε₁ passes through zero. A peak at which ε₁ stays far from zero comes from transitions between bands, and the main plasmon can lie above the range shown. Local fields, which are left out, move such peaks.

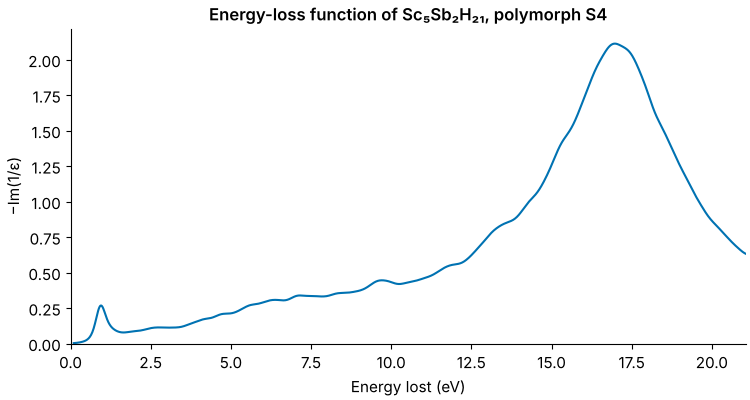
The loss function of the mean permittivity, as fast electrons would see it at small angles, smoothed by 0.1 eV.

| Peak (eV) | −Im(1/ε) | ε₁ there | ε₂ there |
| --- | --- | --- | --- |
| 16.98 | 2.11 | 0.14 | 0.42 |

A free-standing film of thickness d passes the share |(1 − r²) e^(iδ) / (1 − r² e^(2iδ))|² of the light, with r = (√ε − 1)/(√ε + 1) and δ = 2π √ε d/λ. The table gives it in %, for the mean permittivity.

| Wavelength (nm) | 5 nm | 20 nm | 50 nm |
| --- | --- | --- | --- |
| 193 | 64.5 | 23.6 | 3.2 |
| 248 | 60.6 | 21.0 | 3.2 |
| 355 | 59.4 | 21.4 | 5.6 |
| 405 | 66.7 | 28.2 | 10.7 |
| 486 | 70.8 | 32.7 | 13.5 |
| 589 | 75.0 | 37.5 | 17.3 |
| 656 | 78.0 | 41.6 | 20.0 |
| 1064 | 91.5 | 71.1 | 46.5 |
| 1550 | 93.2 | 75.0 | 48.1 |
| 2500 | 86.6 | 52.7 | 20.3 |

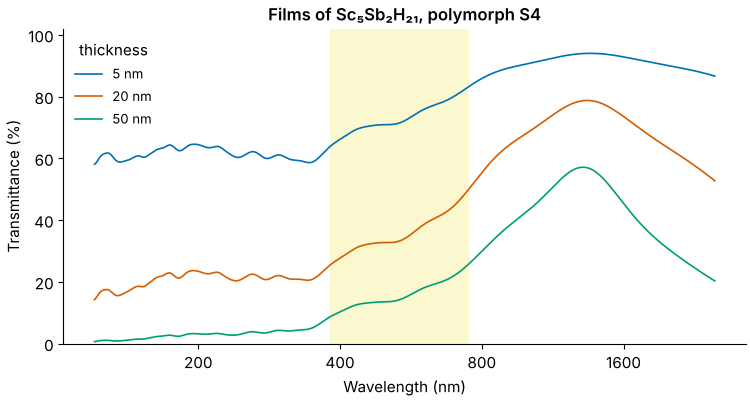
The transmittance of free-standing films of fine grains. Yellow marks the visible range.

#### Error bars

Each value was found again on each mesh alone. Its error bar is their standard deviation. The meshes are close to each other, so that covers only part of the sampling's error, and not the smearing, the functional or the assumed damping. Every mesh has the carriers' plasma energies, whose own error is left out.

|  | Value | 5×5×2 | 6×5×2 | 6×6×3 | ± |
| --- | --- | --- | --- | --- | --- |
| Plasma edge along x, where ε₁ first rises through zero (eV) | 0.41 | 0.43 | 0.42 | 0.40 | 0.02 |
| Plasma edge along y, where ε₁ first rises through zero (eV) | 1.53 | 1.92 | 1.64 | 1.33 | 0.30 |
| Reflectance at 193 nm (%) | 20.0 | 20.3 | 20.2 | 19.6 | 0.4 |
| Reflectance at 450 nm (%) | 26.6 | 27.2 | 26.4 | 26.5 | 0.4 |
| Reflectance at 589 nm (%) | 27.7 | 27.6 | 28.2 | 27.6 | 0.3 |
| Reflectance at 1550 nm (%) | 43.0 | 43.1 | 43.1 | 42.8 | 0.2 |

#### Limits

n, k, α, the loss function and the films use the plain mean of ε, which is rough wherever ε₁ has unlike signs along the axes.



Further known sources of error: the limited number of empty bands.

## Fermi surface and conduction of Sc5Sb2H21 (S4)

The bands are VASP's, in r²SCAN, with a Hubbard U where the polymorph has one.

The values are those of state S4, which stands for the polymorph.

The cell, in Å, is the one relaxed in r²SCAN+rVV10, with 56 atoms. Tensors are in its Cartesian frame.

```
    5.9566     0.0020    -0.0294
    0.0033     6.5877    -0.0059
    0.5306     1.5969    15.9912
```

The density was found in r²SCAN without spin polarisation or U, in VASP, with plane waves to 500 eV on a 6×5×2 mesh. The levels were then calculated on a 12×10×6 mesh, at 364 distinct points, and BoltzTraP2's Fourier series carried them to an 81×75×33 one. All that took 12289 s on 16 CPUs (AMD EPYC). These are the levels of the 6 bands that come nearest to the Fermi level, in eV from VASP's value of it, at the 120 points where one is nearest.

| k | Band 106 | Band 107 | Band 108 | Band 109 | Band 110 | Band 111 |
| --- | --- | --- | --- | --- | --- | --- |
| (0.417, 0.4, 0) | −1.203 | 0.000 | 0.504 | 0.551 | 0.651 | 0.747 |
| (−0.417, 0.4, 0) | −1.203 | 0.000 | 0.504 | 0.550 | 0.652 | 0.747 |
| (0.417, 0.4, 0.167) | −1.203 | 0.000 | 0.504 | 0.550 | 0.651 | 0.747 |
| (−0.417, 0.4, 0.167) | −1.203 | 0.000 | 0.505 | 0.550 | 0.652 | 0.748 |
| (0.417, −0.4, 0.167) | −1.203 | 0.000 | 0.504 | 0.551 | 0.652 | 0.746 |
| (−0.417, −0.4, 0.167) | −1.203 | 0.000 | 0.504 | 0.551 | 0.651 | 0.748 |
| (0.417, 0.4, 0.333) | −1.202 | 0.000 | 0.505 | 0.550 | 0.651 | 0.748 |
| (−0.417, 0.4, 0.333) | −1.203 | 0.001 | 0.505 | 0.551 | 0.652 | 0.749 |
| (0.417, −0.4, 0.333) | −1.203 | 0.001 | 0.504 | 0.551 | 0.652 | 0.747 |
| (−0.417, −0.4, 0.333) | −1.202 | 0.001 | 0.504 | 0.551 | 0.651 | 0.748 |
| (0.417, 0.4, 0.5) | −1.202 | 0.001 | 0.505 | 0.550 | 0.651 | 0.748 |
| (−0.417, 0.4, 0.5) | −1.203 | 0.001 | 0.505 | 0.551 | 0.652 | 0.749 |
| (0.5, 0.4, 0) | −1.195 | 0.002 | 0.575 | 0.649 | 0.674 | 0.794 |
| (0.5, 0.4, 0.167) | −1.195 | 0.002 | 0.576 | 0.649 | 0.674 | 0.795 |
| (0.5, −0.4, 0.167) | −1.195 | 0.002 | 0.575 | 0.649 | 0.674 | 0.795 |
| (0.5, 0.4, 0.333) | −1.195 | 0.003 | 0.576 | 0.649 | 0.674 | 0.796 |
| (0.5, −0.4, 0.333) | −1.195 | 0.003 | 0.575 | 0.649 | 0.674 | 0.796 |
| (0.5, 0.4, 0.5) | −1.195 | 0.003 | 0.576 | 0.649 | 0.674 | 0.796 |
| (−0.333, 0.4, 0.5) | −1.197 | −0.005 | 0.320 | 0.334 | 0.658 | 0.666 |
| (0.333, −0.4, 0.167) | −1.198 | −0.006 | 0.319 | 0.333 | 0.656 | 0.666 |
| (−0.333, −0.4, 0.167) | −1.199 | −0.006 | 0.319 | 0.333 | 0.658 | 0.664 |
| (0.333, 0.4, 0.333) | −1.199 | −0.006 | 0.320 | 0.333 | 0.657 | 0.664 |
| (−0.333, 0.4, 0.333) | −1.197 | −0.006 | 0.320 | 0.333 | 0.659 | 0.666 |
| (0.333, −0.4, 0.333) | −1.198 | −0.006 | 0.319 | 0.334 | 0.657 | 0.666 |
| (−0.333, −0.4, 0.333) | −1.199 | −0.006 | 0.319 | 0.333 | 0.658 | 0.664 |
| (0.333, 0.4, 0.5) | −1.199 | −0.006 | 0.320 | 0.333 | 0.658 | 0.664 |
| (0.333, 0.4, 0) | −1.198 | −0.007 | 0.319 | 0.333 | 0.658 | 0.664 |
| (−0.333, 0.4, 0) | −1.198 | −0.007 | 0.319 | 0.332 | 0.656 | 0.666 |
| (0.333, 0.4, 0.167) | −1.198 | −0.007 | 0.319 | 0.332 | 0.657 | 0.664 |
| (−0.333, 0.4, 0.167) | −1.197 | −0.007 | 0.320 | 0.332 | 0.658 | 0.666 |
| (0.167, 0.3, 0) | −0.420 | −0.018 | 0.159 | 0.454 | 0.531 | 0.597 |
| (0.167, 0.3, 0.167) | −0.420 | −0.018 | 0.158 | 0.453 | 0.531 | 0.598 |
| (−0.167, 0.3, 0.167) | −0.420 | −0.018 | 0.160 | 0.455 | 0.531 | 0.596 |
| (−0.167, −0.3, 0.167) | −0.420 | −0.018 | 0.160 | 0.455 | 0.531 | 0.596 |
| (0.167, 0.3, 0.333) | −0.420 | −0.018 | 0.158 | 0.455 | 0.530 | 0.598 |
| (−0.167, 0.3, 0.333) | −0.420 | −0.018 | 0.161 | 0.456 | 0.531 | 0.595 |
| (0.167, −0.3, 0.333) | −0.420 | −0.018 | 0.160 | 0.456 | 0.532 | 0.596 |
| (−0.167, −0.3, 0.333) | −0.420 | −0.018 | 0.160 | 0.456 | 0.531 | 0.595 |
| (0.167, 0.3, 0.5) | −0.420 | −0.018 | 0.159 | 0.456 | 0.530 | 0.597 |
| (−0.167, 0.3, 0.5) | −0.420 | −0.018 | 0.161 | 0.457 | 0.531 | 0.596 |
| (−0.167, 0.3, 0) | −0.420 | −0.019 | 0.159 | 0.454 | 0.532 | 0.597 |
| (0.167, −0.3, 0.167) | −0.420 | −0.019 | 0.159 | 0.455 | 0.532 | 0.597 |
| (−0.25, −0.4, 0.167) | −1.160 | −0.023 | 0.104 | 0.150 | 0.569 | 0.637 |
| (0.25, −0.4, 0.333) | −1.160 | −0.023 | 0.105 | 0.151 | 0.568 | 0.638 |
| (−0.25, −0.4, 0.333) | −1.160 | −0.023 | 0.104 | 0.151 | 0.569 | 0.637 |
| (−0.25, 0.4, 0.5) | −1.160 | −0.023 | 0.105 | 0.151 | 0.569 | 0.637 |
| (0.25, 0.4, 0) | −1.160 | −0.024 | 0.104 | 0.150 | 0.569 | 0.637 |
| (−0.25, 0.4, 0) | −1.160 | −0.024 | 0.104 | 0.149 | 0.569 | 0.638 |
| (0.25, 0.4, 0.167) | −1.160 | −0.024 | 0.105 | 0.150 | 0.570 | 0.637 |
| (−0.25, 0.4, 0.167) | −1.160 | −0.024 | 0.105 | 0.149 | 0.570 | 0.637 |
| (0.25, −0.4, 0.167) | −1.160 | −0.024 | 0.104 | 0.151 | 0.568 | 0.638 |
| (0.25, 0.4, 0.333) | −1.160 | −0.024 | 0.105 | 0.151 | 0.570 | 0.636 |
| (−0.25, 0.4, 0.333) | −1.160 | −0.024 | 0.105 | 0.150 | 0.570 | 0.637 |
| (0.25, 0.4, 0.5) | −1.160 | −0.024 | 0.105 | 0.151 | 0.569 | 0.637 |
| (−0.083, 0.2, 0.167) | −0.027 | 0.224 | 0.426 | 0.436 | 0.535 | 0.782 |
| (−0.083, −0.2, 0.167) | −0.027 | 0.224 | 0.424 | 0.436 | 0.535 | 0.783 |
| (0.083, 0.2, 0.333) | −0.027 | 0.224 | 0.423 | 0.436 | 0.534 | 0.783 |
| (−0.083, 0.2, 0.333) | −0.027 | 0.224 | 0.426 | 0.436 | 0.536 | 0.781 |
| (0.083, −0.2, 0.333) | −0.027 | 0.224 | 0.426 | 0.437 | 0.536 | 0.781 |
| (−0.083, −0.2, 0.333) | −0.027 | 0.224 | 0.424 | 0.436 | 0.536 | 0.782 |
| (0.083, 0.2, 0.5) | −0.027 | 0.224 | 0.423 | 0.436 | 0.535 | 0.782 |
| (−0.083, 0.2, 0.5) | −0.027 | 0.224 | 0.426 | 0.436 | 0.537 | 0.781 |
| (0.083, 0.2, 0) | −0.028 | 0.224 | 0.424 | 0.436 | 0.534 | 0.783 |
| (−0.083, 0.2, 0) | −0.028 | 0.224 | 0.426 | 0.437 | 0.535 | 0.782 |
| (0.083, 0.2, 0.167) | −0.028 | 0.224 | 0.423 | 0.436 | 0.534 | 0.783 |
| (0.083, −0.2, 0.167) | −0.028 | 0.224 | 0.425 | 0.437 | 0.535 | 0.782 |
| (0, 0.4, 0) | −1.212 | −0.239 | −0.114 | 0.032 | 0.427 | 0.432 |
| (0, 0.4, 0.167) | −1.212 | −0.239 | −0.115 | 0.032 | 0.427 | 0.431 |
| (0, −0.4, 0.167) | −1.212 | −0.239 | −0.113 | 0.032 | 0.426 | 0.433 |
| (0, 0.4, 0.333) | −1.212 | −0.238 | −0.115 | 0.033 | 0.426 | 0.431 |
| (0, −0.4, 0.333) | −1.211 | −0.239 | −0.113 | 0.033 | 0.425 | 0.432 |
| (0, 0.4, 0.5) | −1.211 | −0.238 | −0.114 | 0.034 | 0.425 | 0.432 |
| (0.083, 0.4, 0) | −1.195 | −0.199 | −0.104 | 0.037 | 0.442 | 0.463 |
| (−0.083, 0.4, 0) | −1.195 | −0.199 | −0.105 | 0.037 | 0.442 | 0.463 |
| (0.083, 0.4, 0.167) | −1.195 | −0.198 | −0.105 | 0.038 | 0.443 | 0.462 |
| (−0.083, 0.4, 0.167) | −1.195 | −0.198 | −0.105 | 0.038 | 0.442 | 0.463 |
| (0.083, −0.4, 0.167) | −1.195 | −0.199 | −0.104 | 0.038 | 0.441 | 0.464 |
| (−0.083, −0.4, 0.167) | −1.195 | −0.199 | −0.103 | 0.038 | 0.441 | 0.464 |
| (0.083, 0.4, 0.333) | −1.195 | −0.198 | −0.105 | 0.039 | 0.442 | 0.462 |
| (−0.083, 0.4, 0.333) | −1.195 | −0.197 | −0.105 | 0.039 | 0.442 | 0.462 |
| (0.083, −0.4, 0.333) | −1.195 | −0.198 | −0.104 | 0.039 | 0.441 | 0.464 |
| (−0.083, −0.4, 0.333) | −1.195 | −0.198 | −0.104 | 0.039 | 0.441 | 0.463 |
| (0.083, 0.4, 0.5) | −1.195 | −0.198 | −0.104 | 0.039 | 0.441 | 0.463 |
| (−0.083, 0.4, 0.5) | −1.195 | −0.197 | −0.104 | 0.040 | 0.441 | 0.463 |
| (0.5, 0.2, 0) | 0.044 | 0.467 | 0.535 | 0.596 | 0.697 | 0.851 |
| (0.5, 0.2, 0.167) | 0.044 | 0.467 | 0.535 | 0.597 | 0.698 | 0.852 |
| (0.5, −0.2, 0.167) | 0.044 | 0.467 | 0.535 | 0.597 | 0.698 | 0.852 |
| (0.5, 0.2, 0.333) | 0.044 | 0.467 | 0.535 | 0.599 | 0.699 | 0.853 |
| (0.5, −0.2, 0.333) | 0.044 | 0.467 | 0.535 | 0.600 | 0.700 | 0.854 |
| (0.5, 0.2, 0.5) | 0.044 | 0.467 | 0.535 | 0.601 | 0.700 | 0.854 |
| (0, 0.1, 0) | 0.060 | 0.409 | 0.435 | 0.713 | 0.777 | 0.868 |
| (0, 0.1, 0.167) | 0.060 | 0.409 | 0.435 | 0.713 | 0.777 | 0.868 |
| (0, −0.1, 0.167) | 0.060 | 0.409 | 0.435 | 0.713 | 0.777 | 0.868 |
| (0, 0.1, 0.333) | 0.060 | 0.409 | 0.434 | 0.713 | 0.778 | 0.869 |
| (0, −0.1, 0.333) | 0.060 | 0.409 | 0.434 | 0.713 | 0.778 | 0.869 |
| (0, 0.1, 0.5) | 0.060 | 0.409 | 0.434 | 0.713 | 0.778 | 0.869 |
| (0.167, 0.4, 0) | −1.167 | −0.080 | −0.067 | 0.062 | 0.492 | 0.546 |
| (−0.167, 0.4, 0) | −1.167 | −0.081 | −0.067 | 0.062 | 0.492 | 0.546 |
| (0.167, 0.4, 0.167) | −1.166 | −0.080 | −0.068 | 0.062 | 0.493 | 0.545 |
| (−0.167, 0.4, 0.167) | −1.167 | −0.080 | −0.067 | 0.062 | 0.492 | 0.545 |
| (−0.167, −0.4, 0.167) | −1.167 | −0.080 | −0.066 | 0.062 | 0.491 | 0.546 |
| (0.167, −0.4, 0.167) | −1.167 | −0.081 | −0.067 | 0.063 | 0.491 | 0.546 |
| (0.167, 0.4, 0.333) | −1.167 | −0.080 | −0.068 | 0.063 | 0.493 | 0.545 |
| (−0.167, 0.4, 0.333) | −1.167 | −0.079 | −0.066 | 0.063 | 0.492 | 0.545 |
| (−0.167, −0.4, 0.333) | −1.167 | −0.080 | −0.066 | 0.063 | 0.491 | 0.546 |
| (0.167, −0.4, 0.333) | −1.167 | −0.080 | −0.066 | 0.064 | 0.491 | 0.546 |
| (0.167, 0.4, 0.5) | −1.167 | −0.080 | −0.067 | 0.064 | 0.492 | 0.545 |
| (−0.167, 0.4, 0.5) | −1.167 | −0.079 | −0.066 | 0.064 | 0.492 | 0.546 |
| (0, 0.2, 0.167) | −0.067 | 0.229 | 0.410 | 0.473 | 0.567 | 0.744 |
| (0, −0.2, 0.167) | −0.067 | 0.229 | 0.411 | 0.474 | 0.567 | 0.744 |
| (−0.417, −0.2, 0.167) | 0.067 | 0.457 | 0.522 | 0.528 | 0.662 | 0.819 |
| (0, 0.2, 0.333) | −0.067 | 0.229 | 0.410 | 0.474 | 0.567 | 0.745 |
| (0.417, 0.2, 0.333) | 0.067 | 0.457 | 0.520 | 0.528 | 0.659 | 0.822 |
| (0.167, 0.5, 0.333) | −0.732 | −0.684 | −0.072 | −0.067 | 0.514 | 0.518 |
| (−0.167, 0.5, 0.333) | −0.731 | −0.684 | −0.072 | −0.067 | 0.514 | 0.518 |
| (0, −0.2, 0.333) | −0.067 | 0.229 | 0.411 | 0.474 | 0.567 | 0.745 |
| (−0.417, −0.2, 0.333) | 0.067 | 0.457 | 0.521 | 0.528 | 0.667 | 0.821 |
| (0, 0.2, 0.5) | −0.067 | 0.229 | 0.410 | 0.474 | 0.567 | 0.745 |
| (0.417, 0.2, 0.5) | 0.067 | 0.457 | 0.520 | 0.528 | 0.665 | 0.823 |
| (0.167, 0.5, 0.5) | −0.731 | −0.684 | −0.071 | −0.067 | 0.514 | 0.518 |

For the density VASP printed:

```
       N       E                     dE             d eps       ncg     rms          rms(c)
DAV:   1    -0.406545516059E+03   -0.40655E+03   -0.58701E+00 20112   0.199E+01    0.253E+00
DAV:   2    -0.406405457602E+03    0.14006E+00   -0.26987E+00 20848   0.156E+01    0.178E+00
DAV:   3    -0.406249195882E+03    0.15626E+00   -0.61595E-01 21320   0.170E+01    0.630E-01
DAV:   4    -0.406258141968E+03   -0.89461E-02   -0.15107E-01 21352   0.242E+00    0.342E-01
DAV:   5    -0.406259212565E+03   -0.10706E-02   -0.18117E-02 21376   0.221E+00    0.197E-01
DAV:   6    -0.406259342841E+03   -0.13028E-03   -0.51924E-03 19816   0.768E-01    0.765E-02
DAV:   7    -0.406259223500E+03    0.11934E-03   -0.19178E-03 17392   0.566E-01    0.480E-02
DAV:   8    -0.406259229047E+03   -0.55470E-05   -0.72134E-04 15016   0.318E-01    0.311E-02
DAV:   9    -0.406259187397E+03    0.41650E-04   -0.25391E-04 11712   0.264E-01    0.145E-02
DAV:  10    -0.406259182582E+03    0.48152E-05   -0.11174E-04 11688   0.180E-01
   1 F= -.40625918E+03 E0= -.40623860E+03  d E =-.411698E-01
```

### The Fermi surface

Counting the electrons on the fine mesh at 300 K puts the Fermi level −27 meV from VASP's. The sheets are:

| Band | Share of the zone filled | States per eV and cell | Speed (10⁶ m/s) | Width (eV) |
| --- | --- | --- | --- | --- |
| 106 | 0.555 | 1.48 | 0.53 | 1.64 |
| 107 | 0.286 | 1.25 | 0.74 | 1.21 |
| 108 | 0.101 | 1.08 | 0.36 | 0.82 |
| 109 | 0.058 | 0.784 | 0.40 | 0.90 |

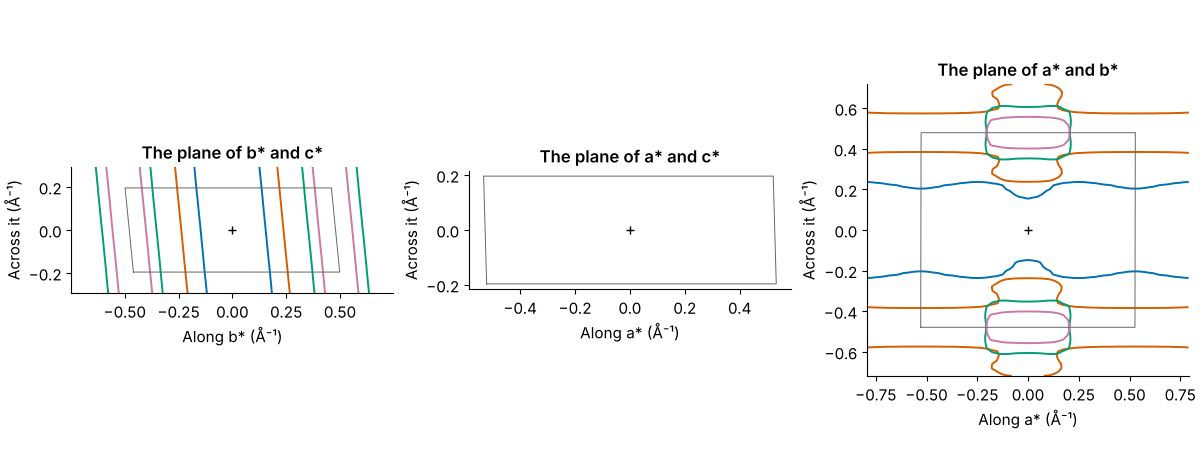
The Fermi surface of Sc5Sb2H21 (S4), cut by three planes through Γ, which the cross marks. The grey outline is one cell of the reciprocal lattice, whose a*, b* and c* lie along the Cartesian directions (1.00, 0.00, −0.03), (0.00, 1.00, −0.10) and (0.00, 0.00, 1.00). No sheet crosses a plane that is empty. Colours tell the bands apart.

### Conduction

With one time τ between collisions, σ/τ = e² ∑ vv (−∂f/∂E) over a unit volume. At 300 K, in 10¹⁹ S/(m s), it is:

```
    2.892     0.018    -0.014
    0.018    32.141    -0.029
   -0.014    -0.029     0.000
```

Each principal value gives a plasma energy ħ√(σ/τε₀). With one free path λ instead, σ/λ is the same sum with each term over its speed. In 10¹⁴ S/m² it is:

```
    0.971     0.003    -0.005
    0.003     4.472    -0.004
   -0.005    -0.004     0.000
```

4 bands cross the Fermi level, with 0.082 states per eV and atom and a root mean square speed of 0.55×10⁶ m/s. The unscreened plasma energies along the principal axes are under 0.01, 1.2 and 4.0 eV. The product of the resistivity and the free path is 55×10⁻¹⁶ Ω m², the inverse of the mean σ/λ, which is for grains side by side.

| T (K) | Fermi level (meV) | States per eV and atom | σ/τ (S/(m s)) | σ/τ on the coarser mesh | S (μV/K) | S on the coarser mesh |
| --- | --- | --- | --- | --- | --- | --- |
| 300 | −27 | 0.0819 | 1.17×10²⁰ | 7.51×10¹⁹ | −9.8 | −8.6 |
| 600 | −32 | 0.0806 | 1.16×10²⁰ | 7.33×10¹⁹ | +3.9 | −11.3 |
| 900 | −43 | 0.0780 | 1.17×10²⁰ | 7.14×10¹⁹ | +9.8 | −11.6 |

### Limits

The crystal conducts over twenty times worse along (0.00, 0.00, 1.00) than across it, so band transport hardly applies that way. Two bands touch within 0.1 eV of the Fermi level. The Fourier series rounds that crossing, which tends to make the density of states too high and the speeds too low. A mesh twice as coarse, on the same density, changes the mean σ/τ by 36%, and a Fourier series smooths the places where bands cross. Spin–orbit coupling is left out. The time between collisions wasn't calculated, since that needs the coupling to phonons, so no resistivity is predicted. One time for all carriers often gives a metal's Seebeck coefficient the wrong sign.
